# Simulated properties of Na15TaVSbO15, polymorph S8

The nominal charges in Na15TaVSbO15 are Na +1, Ta +5, V +5, Sb +5 and O -2. A structure search gave the polymorphs and their orderings their names. “The learned potential” is the interatomic potential of that search. These logs supplement a report on the compound, whose other calculations supply the inputs that aren't derived here.

S8, an ordered state, as relaxed in r²SCAN+rVV10 with no U, in fractional coordinates:
P1; a 6.376, b 8.613, c 8.628, α 106.8, β 101.4, γ 100.6
Na 0.183 0.280 0.279
Na 0.341 0.304 0.955
Na 0.864 0.969 0.268
Na 0.215 0.964 0.619
Na 0.182 0.624 0.934
Na 0.706 0.954 0.604
Na 0.355 0.987 0.297
Na 0.864 0.617 0.625
Na 0.689 0.266 0.269
Na 0.526 0.310 0.593
Na 0.699 0.617 0.920
Na 0.358 0.640 0.637
Na 0.905 0.297 0.951
Na 0.003 0.659 0.260
Na 0.528 0.955 0.947
Ta 0.026 0.294 0.605
V 0.447 0.613 0.301
Sb 0.030 0.962 0.938
O 0.732 0.137 0.468
O 0.036 0.819 0.087
O 0.873 0.419 0.762
O 0.369 0.776 0.428
O 0.323 0.432 0.764
O 0.872 0.110 0.079
O 0.530 0.491 0.414
O 0.332 0.113 0.088
O 0.022 0.432 0.470
O 0.729 0.815 0.790
O 0.216 0.493 0.144
O 0.175 0.138 0.478
O 0.652 0.685 0.217
O 0.033 0.110 0.784
O 0.181 0.817 0.791
Na has 4 to 6 O at 2.18–2.55 Å; Ta has 5 O at 1.89–2.02 Å; V has 4 O at 1.71–1.73 Å; Sb has 6 O at 2.02–2.09 Å.
By those neighbours, the Na polyhedra share corners and edges with one another and form a three-dimensional network; no two Ta share an anion; no two V share an anion; no two Sb share an anion. All the bonds between cations and anions together form a three-dimensional network.

A calculation below may use another cell or other axes, or relax the structure again.

## Thermal expansion and heat capacity of polymorph S8

The phonons here are calculated in the learned interatomic potential that was used for the structure search.

A harmonic crystal doesn't expand. A real one does because its frequencies change with strain, so that straining it can lower the phonons' free energy at the cost of some elastic energy. Two routes are taken. The first expands to first order about the static structure, which gives every direction. The second finds the least of the free energy over several volumes, which also gives the bulk modulus against temperature, but it keeps the static shape of the cell at each volume. Neither includes the change of frequency that the phonons' own amplitudes bring.

### Polymorph S8

The structure (P1, 33 atoms) was taken from DFT and relaxed again in the learned potential, since phonons need a structure at rest in the forces that are used. Its volume went from 13.027 to 13.244 Å³ per atom, a change of 1.7%, and the furthest that an atom moved within the cell was 0.081 Å. The conventional cell is then a = 6.396, b = 8.678 and c = 8.691 Å, with α = 107.1°, β = 101.3° and γ = 100.5°.

The force constants come from moving each of the 33 atoms of the primitive cell by ±0.02 Å along three axes, in a supercell of 396 atoms whose shortest repeat is 19.2 Å. On a mesh of 10×8×8 wave vectors, which avoids Γ, the frequencies reach 26.01 THz and average 9.33 THz. The lowest is 0.34 THz, so none is imaginary.

The mesh's modes are spread as follows, per atom of the crystal. Each mode is divided among the elements by their shares of its kinetic energy.

| Frequency (THz) | All | O | Na | V | Sb | Ta |
| --- | --- | --- | --- | --- | --- | --- |
| 0.00 to 0.87 | 0.0026 | 0.0006 | 0.0009 | 0.0001 | 0.0003 | 0.0005 |
| 0.87 to 1.73 | 0.0292 | 0.0065 | 0.0090 | 0.0011 | 0.0029 | 0.0097 |
| 1.73 to 2.60 | 0.0845 | 0.0224 | 0.0255 | 0.0054 | 0.0082 | 0.0229 |
| 2.60 to 3.47 | 0.1455 | 0.0416 | 0.0626 | 0.0120 | 0.0121 | 0.0172 |
| 3.47 to 4.33 | 0.1819 | 0.0263 | 0.1270 | 0.0063 | 0.0116 | 0.0107 |
| 4.33 to 5.20 | 0.2259 | 0.0367 | 0.1673 | 0.0072 | 0.0097 | 0.0050 |
| 5.20 to 6.07 | 0.2590 | 0.0450 | 0.2007 | 0.0046 | 0.0059 | 0.0029 |
| 6.07 to 6.94 | 0.2566 | 0.0380 | 0.2093 | 0.0027 | 0.0046 | 0.0020 |
| 6.94 to 7.80 | 0.2413 | 0.0411 | 0.1940 | 0.0016 | 0.0028 | 0.0017 |
| 7.80 to 8.67 | 0.2094 | 0.0523 | 0.1466 | 0.0018 | 0.0061 | 0.0027 |
| 8.67 to 9.54 | 0.1803 | 0.0635 | 0.1069 | 0.0021 | 0.0057 | 0.0020 |
| 9.54 to 10.40 | 0.1130 | 0.0807 | 0.0292 | 0.0008 | 0.0013 | 0.0009 |
| 10.40 to 11.27 | 0.1368 | 0.1037 | 0.0277 | 0.0027 | 0.0015 | 0.0013 |
| 11.27 to 12.14 | 0.1694 | 0.1343 | 0.0232 | 0.0074 | 0.0024 | 0.0021 |
| 12.14 to 13.00 | 0.1036 | 0.0870 | 0.0094 | 0.0031 | 0.0025 | 0.0016 |
| 13.00 to 13.87 | 0.1684 | 0.1527 | 0.0100 | 0.0007 | 0.0037 | 0.0012 |
| 13.87 to 14.74 | 0.1249 | 0.1127 | 0.0087 | 0.0003 | 0.0023 | 0.0009 |
| 14.74 to 15.61 | 0.0527 | 0.0491 | 0.0011 | 0.0001 | 0.0017 | 0.0007 |
| 15.61 to 16.47 | 0.0619 | 0.0565 | 0.0012 | 0.0003 | 0.0030 | 0.0009 |
| 16.47 to 17.34 | 0.0363 | 0.0320 | 0.0012 | 0.0003 | 0.0016 | 0.0012 |
| 17.34 to 18.21 | 0.0263 | 0.0249 | 0.0006 | 0.0001 | 0.0004 | 0.0003 |
| 18.21 to 19.07 | 0.0333 | 0.0310 | 0.0006 | 0.0001 | 0.0002 | 0.0014 |
| 19.07 to 19.94 | 0.0056 | 0.0051 | 0.0001 | 0.0000 | 0.0001 | 0.0003 |
| 21.67 to 22.54 | 0.0303 | 0.0292 | 0.0002 | 0.0001 | 0.0000 | 0.0008 |
| 23.41 to 24.27 | 0.0082 | 0.0062 | 0.0000 | 0.0020 | 0.0000 | 0.0000 |
| 24.27 to 25.14 | 0.0337 | 0.0255 | 0.0002 | 0.0080 | 0.0000 | 0.0000 |
| 25.14 to 26.01 | 0.0793 | 0.0589 | 0.0003 | 0.0199 | 0.0000 | 0.0001 |

#### Heat capacity and entropy

With x = hν/kT, a mode adds k·x²eˣ/(eˣ − 1)² to the heat capacity, k[x/(eˣ − 1) − ln(1 − e⁻ˣ)] to the entropy, and hν/2 + kT ln(1 − e⁻ˣ) to the free energy. These are averaged over the mesh, and given per atom. The mean square frequency is 115.22 THz², which corresponds to a Debye temperature of (h/k)·√(5⟨ν²⟩/3) = 665 K.

| T (K) | Free energy (meV) | Energy (meV) | Entropy (k) | Cv (k) | Cv (J/(g K)) |
| --- | --- | --- | --- | --- | --- |
| 0 | 57.88 | 57.88 | 0.0000 | 0.0000 | 0.0000 |
| 30 | 57.85 | 57.95 | 0.0360 | 0.1050 | 0.0307 |
| 40 | 57.81 | 58.08 | 0.0803 | 0.2128 | 0.0622 |
| 50 | 57.71 | 58.32 | 0.1417 | 0.3456 | 0.1010 |
| 75 | 57.19 | 59.47 | 0.3517 | 0.7195 | 0.2103 |
| 100 | 56.16 | 61.41 | 0.6089 | 1.0786 | 0.3153 |
| 125 | 54.56 | 64.08 | 0.8838 | 1.3884 | 0.4059 |
| 150 | 52.35 | 67.35 | 1.1604 | 1.6449 | 0.4809 |
| 200 | 46.20 | 75.31 | 1.6893 | 2.0236 | 0.5916 |
| 250 | 37.87 | 84.61 | 2.1697 | 2.2750 | 0.6651 |
| 300 | 27.57 | 94.80 | 2.6006 | 2.4460 | 0.7151 |
| 350 | 15.52 | 105.61 | 2.9872 | 2.5658 | 0.7501 |
| 400 | 1.89 | 116.87 | 3.3357 | 2.6521 | 0.7754 |
| 450 | −13.18 | 128.44 | 3.6519 | 2.7158 | 0.7940 |
| 500 | −29.54 | 140.25 | 3.9407 | 2.7640 | 0.8081 |
| 600 | −65.76 | 164.37 | 4.4510 | 2.8305 | 0.8275 |
| 700 | −106.05 | 188.96 | 4.8907 | 2.8728 | 0.8399 |
| 800 | −149.89 | 213.85 | 5.2763 | 2.9012 | 0.8482 |
| 900 | −196.87 | 238.94 | 5.6192 | 2.9212 | 0.8540 |
| 1000 | −246.64 | 264.18 | 5.9278 | 2.9357 | 0.8583 |

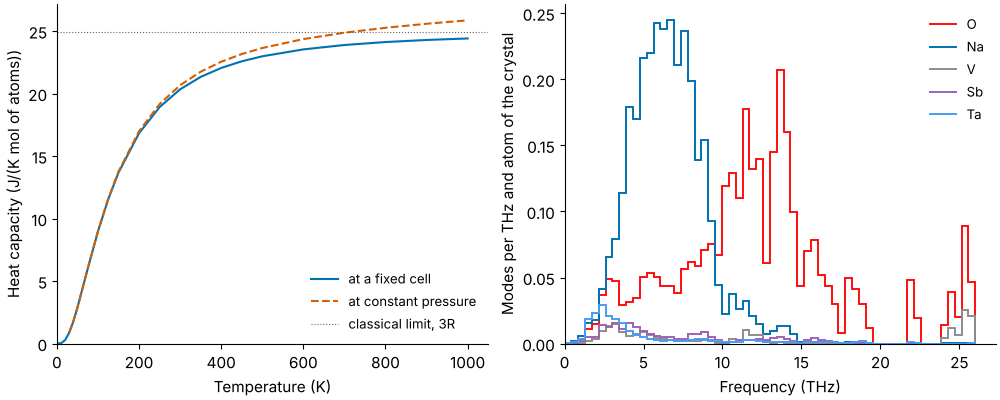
The lattice's heat capacity in S8 (left), and the density of the phonons from which it comes, divided among the elements by their shares of each mode's kinetic energy (right).

#### Stiffness

The cell was strained by ±0.6% in each of the six Voigt directions, with shears as engineering strains, and its atoms were relaxed each time. x, y and z are the Cartesian axes in which the conventional cell's unit vectors are a = (1.000, 0.000, 0.000), b = (−0.182, 0.983, 0.000), c = (−0.196, −0.335, 0.922). Stresses are in GPa, and positive in tension.

| Strain | xx | yy | zz | yz | xz | xy | Energy (meV/atom) | Largest shift (Å) |
| --- | --- | --- | --- | --- | --- | --- | --- | --- |
| +xx | 0.733 | 0.155 | 0.153 | −0.006 | −0.003 | −0.008 | 0.184 | 0.023 |
| −xx | −0.750 | −0.157 | −0.159 | 0.001 | 0.008 | 0.012 | 0.185 | 0.028 |
| +yy | 0.153 | 0.599 | 0.154 | 0.076 | −0.009 | 0.005 | 0.150 | 0.017 |
| −yy | −0.160 | −0.617 | −0.162 | −0.072 | 0.011 | −0.004 | 0.153 | 0.019 |
| +zz | 0.151 | 0.153 | 0.694 | 0.045 | 0.008 | −0.002 | 0.174 | 0.008 |
| −zz | −0.157 | −0.163 | −0.707 | −0.046 | −0.004 | 0.003 | 0.176 | 0.009 |
| +yz | −0.005 | 0.073 | 0.043 | 0.212 | −0.008 | −0.004 | 0.053 | 0.016 |
| −yz | 0.003 | −0.075 | −0.048 | −0.211 | 0.008 | 0.004 | 0.053 | 0.015 |
| +xz | −0.006 | −0.011 | 0.004 | −0.008 | 0.200 | 0.025 | 0.051 | 0.010 |
| −xz | 0.008 | 0.010 | −0.009 | 0.007 | −0.197 | −0.024 | 0.050 | 0.010 |
| +xy | −0.009 | 0.003 | −0.004 | −0.005 | 0.025 | 0.187 | 0.047 | 0.009 |
| −xy | 0.012 | −0.006 | 0.002 | 0.003 | −0.023 | −0.186 | 0.047 | 0.009 |

Each column of the stiffness is the difference between two such stresses over 0.012. So C₁₁ = (0.733 − (−0.750))/0.012 = 123.6 GPa. Making the matrix symmetric and giving it the relaxed structure's symmetry changes no entry by more than 0.2 GPa.

| C (GPa) | xx | yy | zz | yz | xz | xy |
| --- | --- | --- | --- | --- | --- | --- |
| xx | 123.6 | 26.1 | 25.8 | −0.6 | −1.0 | −1.7 |
| yy | 26.1 | 101.3 | 26.3 | 12.4 | −1.7 | 0.8 |
| zz | 25.8 | 26.3 | 116.8 | 7.5 | 1.1 | −0.4 |
| yz | −0.6 | 12.4 | 7.5 | 35.2 | −1.3 | −0.7 |
| xz | −1.0 | −1.7 | 1.1 | −1.3 | 33.1 | 4.0 |
| xy | −1.7 | 0.8 | −0.4 | −0.7 | 4.0 | 31.1 |

Its least eigenvalue is 27.8 GPa, so it resists every strain. Its inverse is the compliance S, and one over the sum of S's upper left nine entries is the static bulk modulus under even pressure, 53.6 GPa.

#### Grüneisen parameters

The force constants were calculated again in each of the twelve strained cells. A mode with eigenvector e and angular frequency ω then has γᵢ = −⟨e|∂D/∂εᵢ|e⟩/(2ω²) = −∂ln ω/∂εᵢ, where D is the dynamical matrix, and its volume parameter is the mean of γ along x, y and z. The optical modes at Γ are these. Modes within 0.005 THz share their mean. No separate long-range electric term is added to the phonons, so the splitting of longitudinal from transverse optical modes is missing at Γ and rough near it.

| Mode | THz | Mostly | γ xx | γ yy | γ zz | γ volume |
| --- | --- | --- | --- | --- | --- | --- |
| 4 | 2.28 | Ta 40% | 0.70 | 0.02 | 0.37 | 0.36 |
| 5 | 2.40 | Na 36% | −0.88 | −1.00 | −0.32 | −0.73 |
| 6 | 2.77 | Na 76% | −1.97 | −0.75 | −0.24 | −0.99 |
| 7 | 2.99 | O 54% | 3.35 | 1.88 | 4.75 | 3.33 |
| 8 | 3.14 | O 28% | 0.89 | 1.36 | 1.73 | 1.33 |
| 9 | 3.48 | Na 52% | −0.04 | 0.11 | 0.10 | 0.06 |
| 10 | 3.57 | Na 64% | 0.10 | 2.47 | 2.14 | 1.57 |
| 11 | 3.66 | Na 62% | 0.48 | 1.00 | 1.43 | 0.97 |
| 12 | 3.91 | Na 88% | 1.66 | 1.72 | 1.85 | 1.74 |
| 13 | 4.05 | Na 71% | 0.30 | 0.11 | 0.93 | 0.44 |
| 14 | 4.15 | Na 72% | 1.09 | 0.55 | 0.79 | 0.81 |
| 15 | 4.19 | Na 63% | 0.39 | 0.95 | 1.19 | 0.84 |
| 16 | 4.34 | Na 88% | 1.29 | 2.02 | 1.44 | 1.59 |
| 17 | 4.41 | Na 78% | 0.19 | 0.50 | 0.46 | 0.38 |
| 18 | 4.58 | Na 75% | 1.29 | 0.96 | 1.81 | 1.35 |
| 19 | 4.69 | Na 74% | −0.05 | 0.83 | 0.92 | 0.57 |
| 20 | 4.78 | Na 58% | 0.56 | 1.33 | 0.91 | 0.94 |
| 21 | 4.83 | Na 87% | 2.25 | 2.24 | 1.62 | 2.04 |
| 22 | 5.09 | Na 80% | 1.66 | 0.86 | 1.28 | 1.26 |
| 23 | 5.15 | Na 69% | 1.82 | 1.59 | 0.55 | 1.32 |
| 24 | 5.33 | Na 76% | 1.12 | 1.00 | 1.04 | 1.05 |
| 25 | 5.53 | Na 81% | 1.12 | 1.23 | 1.31 | 1.22 |
| 26 | 5.63 | Na 78% | 0.90 | 0.87 | 1.55 | 1.11 |
| 27 | 5.68 | Na 76% | 0.90 | 1.59 | 1.34 | 1.27 |
| 28 | 5.79 | Na 68% | 1.31 | 2.13 | 1.75 | 1.73 |
| 29 | 5.82 | Na 89% | 1.33 | 1.27 | 1.36 | 1.32 |
| 30 | 5.94 | Na 83% | 1.18 | 1.69 | 1.13 | 1.34 |
| 31 | 5.96 | Na 83% | 0.80 | 2.03 | 1.08 | 1.30 |
| 32 | 6.17 | Na 84% | 1.30 | 1.50 | 1.67 | 1.49 |
| 33 | 6.39 | Na 81% | 1.31 | 1.40 | 1.13 | 1.28 |
| 34 | 6.45 | Na 82% | 1.01 | 1.40 | 1.77 | 1.39 |
| 35 | 6.52 | Na 83% | 1.17 | 0.84 | 1.33 | 1.11 |
| 36 | 6.69 | Na 85% | 0.59 | 1.56 | 1.61 | 1.25 |
| 37 | 6.70 | Na 83% | 0.88 | 1.78 | 1.55 | 1.40 |
| 38 | 6.79 | Na 88% | 0.97 | 1.26 | 1.23 | 1.15 |
| 39 | 6.83 | Na 84% | 0.92 | 1.16 | 1.31 | 1.13 |
| 40 | 6.98 | Na 61% | 0.90 | 1.89 | 2.31 | 1.70 |
| 41 | 7.16 | Na 85% | 1.06 | 1.07 | 0.59 | 0.90 |
| 42 | 7.31 | Na 82% | 1.46 | 1.18 | 1.56 | 1.40 |
| 43 | 7.48 | Na 81% | 0.75 | 1.19 | 1.01 | 0.98 |
| 44 | 7.53 | Na 85% | 1.01 | 1.23 | 1.30 | 1.18 |
| 45 | 7.71 | Na 65% | 1.26 | 1.05 | 1.71 | 1.34 |
| 46 | 7.72 | Na 72% | 1.50 | 0.62 | 1.49 | 1.20 |
| 47 | 7.77 | Na 58% | 0.95 | 1.05 | 1.42 | 1.14 |
| 48 | 7.88 | Na 83% | 0.96 | 1.11 | 1.27 | 1.12 |
| 49 | 8.01 | Na 77% | 1.30 | 1.05 | 1.14 | 1.16 |
| 50 | 8.06 | Na 66% | 0.99 | 0.95 | 1.21 | 1.05 |
| 51 | 8.10 | Na 62% | 1.19 | 0.94 | 1.36 | 1.16 |
| 52 | 8.25 | Na 65% | 1.06 | 1.47 | 1.40 | 1.31 |
| 53 | 8.32 | Na 58% | 1.06 | 1.03 | 1.23 | 1.11 |
| 54 | 8.59 | Na 74% | 1.36 | 0.93 | 1.66 | 1.32 |
| 55 | 8.73 | Na 57% | 1.36 | 1.10 | 1.44 | 1.30 |
| 56 | 8.81 | Na 77% | 1.30 | 0.92 | 1.39 | 1.20 |
| 57 | 8.90 | Na 61% | 1.52 | 1.57 | 1.56 | 1.55 |
| 58 | 9.18 | Na 54% | 1.74 | 1.23 | 1.22 | 1.40 |
| 59 | 9.20 | O 58% | 1.21 | 1.48 | 1.51 | 1.40 |
| 60 | 9.28 | Na 65% | 2.46 | 0.57 | 0.54 | 1.19 |
| 61 | 9.57 | Na 49% | 1.39 | 1.19 | 1.17 | 1.25 |
| 62 | 9.70 | Na 45% | 1.67 | 1.24 | 1.22 | 1.37 |
| 63 | 10.20 | O 85% | 0.45 | 2.02 | 1.37 | 1.28 |
| 64 | 10.23 | O 87% | 0.87 | 1.37 | 1.04 | 1.09 |
| 65 | 10.49 | O 72% | 1.15 | 1.41 | 1.58 | 1.38 |
| 66 | 10.59 | O 76% | 1.30 | 0.84 | 1.09 | 1.08 |
| 67 | 10.71 | O 69% | 0.57 | 1.34 | 0.98 | 0.96 |
| 68 | 10.93 | O 73% | 0.58 | 1.13 | 0.85 | 0.86 |
| 69 | 11.26 | O 76% | 1.10 | 0.78 | 0.71 | 0.86 |
| 70 | 11.47 | O 82% | 1.02 | 0.90 | 0.94 | 0.95 |
| 71 | 11.54 | O 78% | 1.56 | 0.69 | 0.80 | 1.02 |
| 72 | 11.61 | O 76% | 0.88 | 1.42 | 1.14 | 1.14 |
| 73 | 11.78 | O 72% | 1.40 | 1.12 | 0.87 | 1.13 |
| 74 | 11.89 | O 77% | 0.80 | 0.79 | 1.04 | 0.88 |
| 75 | 12.18 | O 87% | 0.66 | 0.92 | 0.92 | 0.83 |
| 76 | 12.26 | O 81% | 0.82 | 1.01 | 1.14 | 0.99 |
| 77 | 12.44 | O 82% | 1.06 | 0.81 | 1.10 | 0.99 |
| 78 | 12.70 | O 83% | 0.68 | 1.14 | 1.11 | 0.98 |
| 79 | 13.15 | O 96% | 1.08 | 0.86 | 1.14 | 1.03 |
| 80 | 13.39 | O 92% | 0.40 | 0.64 | 0.92 | 0.65 |
| 81 | 13.58 | O 91% | 0.74 | 0.55 | 0.55 | 0.61 |
| 82 | 13.72 | O 95% | 0.18 | 0.55 | 0.44 | 0.39 |
| 83 | 13.78 | O 92% | 1.21 | 0.62 | 0.67 | 0.83 |
| 84 | 13.96 | O 91% | 0.66 | 0.81 | 0.82 | 0.76 |
| 85 | 14.09 | O 91% | 0.79 | 0.57 | 0.70 | 0.69 |
| 86 | 14.19 | O 92% | 0.67 | 0.75 | 0.66 | 0.69 |
| 87 | 14.41 | O 87% | 0.75 | 0.32 | 0.50 | 0.53 |
| 88 | 14.98 | O 97% | 0.73 | 0.46 | 0.61 | 0.60 |
| 89 | 15.19 | O 94% | 0.94 | 0.74 | 1.13 | 0.94 |
| 90 | 15.78 | O 92% | 1.15 | 0.40 | 0.84 | 0.80 |
| 91 | 16.06 | O 92% | 0.82 | 0.44 | 0.41 | 0.56 |
| 92 | 16.61 | O 86% | 1.13 | 0.41 | 0.48 | 0.68 |
| 93 | 18.11 | O 97% | 0.69 | 0.33 | 0.45 | 0.49 |
| 94 | 18.71 | O 93% | 0.51 | −0.27 | 0.09 | 0.11 |
| 95 | 22.05 | O 97% | 0.28 | −0.44 | −0.14 | −0.10 |
| 96 | 24.22 | O 73% | 0.60 | 0.45 | 0.47 | 0.51 |
| 97 | 24.95 | O 72% | 0.46 | 0.33 | 0.21 | 0.33 |
| 98 | 25.33 | O 83% | 0.46 | 0.45 | 0.72 | 0.54 |
| 99 | 25.52 | O 70% | 0.29 | 0.42 | 0.32 | 0.34 |

Over the whole mesh, with the branches numbered by frequency at each wave vector:

| Branch | Range (THz) | Mean γ | Its standard deviation | Heat capacity at 300 K (k) | Mostly |
| --- | --- | --- | --- | --- | --- |
| 1 | 0.34 to 2.08 | 0.89 | 0.63 | 0.995 | Ta 42% |
| 2 | 0.40 to 2.55 | 1.30 | 0.74 | 0.992 | Na 32% |
| 3 | 0.62 to 2.72 | 1.29 | 0.53 | 0.989 | Na 31% |
| 4 | 2.14 to 2.88 | 1.07 | 0.74 | 0.986 | O 34% |
| 5 | 2.33 to 3.13 | 0.79 | 0.65 | 0.984 | Na 38% |
| 6 | 2.54 to 3.21 | 0.58 | 0.55 | 0.982 | Na 49% |
| 7 | 2.83 to 3.33 | 0.84 | 0.74 | 0.980 | Na 45% |
| 8 | 2.93 to 3.56 | 1.07 | 0.53 | 0.978 | Na 43% |
| 9 | 3.12 to 3.67 | 0.98 | 0.42 | 0.975 | Na 54% |
| 10 | 3.32 to 3.81 | 0.83 | 0.32 | 0.973 | Na 59% |
| 11 | 3.57 to 3.99 | 0.81 | 0.34 | 0.970 | Na 66% |
| 12 | 3.80 to 4.12 | 0.93 | 0.32 | 0.967 | Na 72% |
| 13 | 3.94 to 4.29 | 0.79 | 0.39 | 0.965 | Na 75% |
| 14 | 4.05 to 4.39 | 0.87 | 0.47 | 0.963 | Na 75% |
| 15 | 4.18 to 4.52 | 0.97 | 0.38 | 0.961 | Na 73% |
| 16 | 4.28 to 4.60 | 1.23 | 0.38 | 0.959 | Na 74% |
| 17 | 4.41 to 4.77 | 1.17 | 0.22 | 0.956 | Na 73% |
| 18 | 4.61 to 4.84 | 1.16 | 0.24 | 0.954 | Na 75% |
| 19 | 4.70 to 4.94 | 1.10 | 0.28 | 0.952 | Na 74% |
| 20 | 4.75 to 5.04 | 1.21 | 0.26 | 0.950 | Na 76% |
| 21 | 4.85 to 5.15 | 1.31 | 0.26 | 0.948 | Na 75% |
| 22 | 4.95 to 5.26 | 1.27 | 0.26 | 0.946 | Na 73% |
| 23 | 5.10 to 5.43 | 1.24 | 0.23 | 0.943 | Na 76% |
| 24 | 5.26 to 5.49 | 1.27 | 0.23 | 0.941 | Na 72% |
| 25 | 5.34 to 5.55 | 1.31 | 0.17 | 0.939 | Na 76% |
| 26 | 5.48 to 5.67 | 1.32 | 0.17 | 0.936 | Na 78% |
| 27 | 5.56 to 5.78 | 1.32 | 0.14 | 0.934 | Na 79% |
| 28 | 5.64 to 5.87 | 1.32 | 0.16 | 0.932 | Na 79% |
| 29 | 5.70 to 5.97 | 1.29 | 0.16 | 0.930 | Na 79% |
| 30 | 5.81 to 6.08 | 1.27 | 0.16 | 0.928 | Na 79% |
| 31 | 5.92 to 6.18 | 1.23 | 0.15 | 0.925 | Na 80% |
| 32 | 6.04 to 6.25 | 1.24 | 0.17 | 0.923 | Na 82% |
| 33 | 6.09 to 6.39 | 1.36 | 0.13 | 0.920 | Na 81% |
| 34 | 6.22 to 6.49 | 1.30 | 0.14 | 0.918 | Na 81% |
| 35 | 6.30 to 6.62 | 1.21 | 0.12 | 0.916 | Na 80% |
| 36 | 6.44 to 6.69 | 1.20 | 0.14 | 0.913 | Na 83% |
| 37 | 6.54 to 6.80 | 1.22 | 0.14 | 0.910 | Na 82% |
| 38 | 6.61 to 6.95 | 1.21 | 0.09 | 0.908 | Na 82% |
| 39 | 6.72 to 7.00 | 1.21 | 0.14 | 0.905 | Na 81% |
| 40 | 6.82 to 7.12 | 1.21 | 0.15 | 0.902 | Na 81% |
| 41 | 6.90 to 7.27 | 1.19 | 0.11 | 0.899 | Na 82% |
| 42 | 7.02 to 7.34 | 1.19 | 0.09 | 0.896 | Na 83% |
| 43 | 7.25 to 7.47 | 1.17 | 0.10 | 0.893 | Na 82% |
| 44 | 7.36 to 7.58 | 1.15 | 0.09 | 0.889 | Na 81% |
| 45 | 7.45 to 7.71 | 1.18 | 0.08 | 0.886 | Na 79% |
| 46 | 7.52 to 7.81 | 1.16 | 0.09 | 0.884 | Na 77% |
| 47 | 7.61 to 7.91 | 1.17 | 0.10 | 0.881 | Na 77% |
| 48 | 7.70 to 7.95 | 1.21 | 0.10 | 0.879 | Na 77% |
| 49 | 7.77 to 8.04 | 1.27 | 0.11 | 0.876 | Na 72% |
| 50 | 7.87 to 8.15 | 1.22 | 0.09 | 0.873 | Na 73% |
| 51 | 8.01 to 8.29 | 1.21 | 0.09 | 0.869 | Na 71% |
| 52 | 8.14 to 8.41 | 1.24 | 0.12 | 0.865 | Na 65% |
| 53 | 8.26 to 8.65 | 1.28 | 0.11 | 0.862 | Na 65% |
| 54 | 8.38 to 8.74 | 1.27 | 0.16 | 0.857 | Na 68% |
| 55 | 8.60 to 8.86 | 1.29 | 0.10 | 0.852 | Na 66% |
| 56 | 8.73 to 9.00 | 1.30 | 0.17 | 0.848 | Na 64% |
| 57 | 8.85 to 9.14 | 1.31 | 0.16 | 0.845 | Na 66% |
| 58 | 8.97 to 9.26 | 1.30 | 0.13 | 0.840 | Na 60% |
| 59 | 9.16 to 9.35 | 1.41 | 0.17 | 0.835 | Na 52% |
| 60 | 9.27 to 9.57 | 1.39 | 0.12 | 0.830 | O 48% |
| 61 | 9.52 to 9.71 | 1.42 | 0.10 | 0.824 | O 60% |
| 62 | 9.65 to 10.25 | 1.45 | 0.22 | 0.815 | O 64% |
| 63 | 10.10 to 10.35 | 1.17 | 0.24 | 0.805 | O 84% |
| 64 | 10.20 to 10.50 | 1.25 | 0.15 | 0.799 | O 83% |
| 65 | 10.41 to 10.62 | 1.42 | 0.13 | 0.794 | O 71% |
| 66 | 10.61 to 10.86 | 0.81 | 0.13 | 0.787 | O 77% |
| 67 | 10.72 to 11.01 | 0.92 | 0.17 | 0.781 | O 76% |
| 68 | 10.92 to 11.30 | 0.94 | 0.09 | 0.774 | O 76% |
| 69 | 11.17 to 11.41 | 0.94 | 0.10 | 0.767 | O 80% |
| 70 | 11.31 to 11.55 | 1.00 | 0.13 | 0.762 | O 79% |
| 71 | 11.48 to 11.65 | 0.96 | 0.20 | 0.758 | O 78% |
| 72 | 11.60 to 11.87 | 1.00 | 0.12 | 0.752 | O 77% |
| 73 | 11.76 to 12.00 | 0.93 | 0.09 | 0.746 | O 80% |
| 74 | 11.88 to 12.30 | 0.93 | 0.11 | 0.739 | O 83% |
| 75 | 12.13 to 12.37 | 0.97 | 0.11 | 0.733 | O 85% |
| 76 | 12.27 to 12.60 | 0.82 | 0.13 | 0.726 | O 84% |
| 77 | 12.45 to 12.89 | 0.93 | 0.11 | 0.718 | O 83% |
| 78 | 12.66 to 13.26 | 0.78 | 0.16 | 0.703 | O 88% |
| 79 | 13.15 to 13.42 | 0.79 | 0.10 | 0.696 | O 91% |
| 80 | 13.34 to 13.59 | 0.73 | 0.09 | 0.690 | O 91% |
| 81 | 13.52 to 13.70 | 0.76 | 0.13 | 0.683 | O 90% |
| 82 | 13.62 to 13.83 | 0.70 | 0.12 | 0.679 | O 92% |
| 83 | 13.74 to 13.97 | 0.76 | 0.10 | 0.675 | O 91% |
| 84 | 13.88 to 14.14 | 0.70 | 0.08 | 0.669 | O 91% |
| 85 | 14.01 to 14.38 | 0.69 | 0.12 | 0.663 | O 89% |
| 86 | 14.15 to 14.68 | 0.66 | 0.10 | 0.656 | O 90% |
| 87 | 14.33 to 14.83 | 0.64 | 0.10 | 0.647 | O 91% |
| 88 | 14.88 to 15.46 | 0.72 | 0.10 | 0.626 | O 94% |
| 89 | 15.20 to 15.79 | 0.75 | 0.15 | 0.613 | O 93% |
| 90 | 15.61 to 16.33 | 0.67 | 0.08 | 0.599 | O 91% |
| 91 | 16.07 to 16.85 | 0.65 | 0.07 | 0.580 | O 91% |
| 92 | 16.53 to 17.89 | 0.58 | 0.06 | 0.557 | O 87% |
| 93 | 18.04 to 18.33 | 0.57 | 0.03 | 0.516 | O 97% |
| 94 | 18.46 to 19.49 | 0.11 | 0.06 | 0.494 | O 92% |
| 95 | 21.90 to 22.19 | −0.09 | 0.02 | 0.388 | O 96% |
| 96 | 24.19 to 24.47 | 0.49 | 0.01 | 0.322 | O 76% |
| 97 | 24.96 to 25.37 | 0.37 | 0.06 | 0.300 | O 77% |
| 98 | 25.31 to 25.63 | 0.46 | 0.07 | 0.293 | O 77% |
| 99 | 25.49 to 26.01 | 0.38 | 0.03 | 0.284 | O 69% |

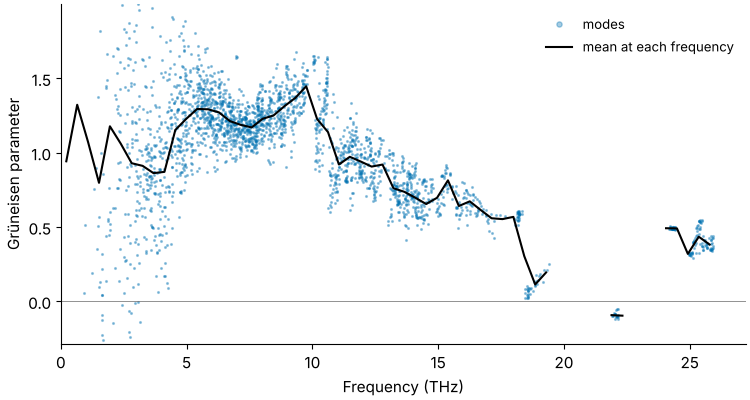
The volume Grüneisen parameters of 2,500 modes of S8 picked at random from the mesh, of which 18 lie outside the plot. A positive one softens as the crystal swells. Modes with a negative one hold 1.2% of the heat capacity at 300 K.

#### Expansion to first order

Warming at a fixed cell builds up a thermal pressure, positive in compression, whose slope with temperature is Σ c·γᵢ/V over the modes, where c is a mode's heat capacity. Letting the cell yield turns that into α = S·Σ c·γ/V. At 300 K, Cv = 2.4460 k per atom and V = 13.244 Å³ per atom, so Cv/V = 2.5498 MPa/K.

| Direction | γ, weighted by heat capacity | Thermal pressure's slope (MPa/K) | α (10⁻⁶/K) |
| --- | --- | --- | --- |
| xx | 1.019 | 2.598 | 13.38 |
| yy | 1.038 | 2.646 | 18.04 |
| zz | 1.136 | 2.895 | 17.95 |
| yz | 0.121 | 0.310 | −1.51 |
| xz | −0.131 | −0.335 | −9.36 |
| xy | −0.027 | −0.069 | −0.48 |

The first three add up to a volume coefficient of 49.4×10⁻⁶/K, and the shears are engineering strains. The tensor's principal values are 10.4, 18.0, 21.0×10⁻⁶/K. Zero-point motion alone swells the static cell by 1.14% in volume. The heat capacity at constant pressure adds T·V·α·C·α, which is 0.0395 k per atom at 300 K.

| T (K) | γ = αBV/Cv | α along a (10⁻⁶/K) | along b | along c | α volume | Volume over the static one (%) | Cp (J/(K mol of atoms)) |
| --- | --- | --- | --- | --- | --- | --- | --- |
| 30 | 0.957 | 0.52 | 0.47 | 1.23 | 1.96 | 1.146 | 0.873 |
| 40 | 0.977 | 1.06 | 1.11 | 2.33 | 4.05 | 1.149 | 1.770 |
| 50 | 1.007 | 1.75 | 2.05 | 3.58 | 6.77 | 1.154 | 2.875 |
| 75 | 1.062 | 3.80 | 5.07 | 6.92 | 14.87 | 1.181 | 5.991 |
| 100 | 1.083 | 5.82 | 8.09 | 10.01 | 22.73 | 1.228 | 8.993 |
| 125 | 1.086 | 7.57 | 10.62 | 12.56 | 29.33 | 1.294 | 11.594 |
| 150 | 1.081 | 9.01 | 12.61 | 14.55 | 34.58 | 1.374 | 13.759 |
| 200 | 1.065 | 11.11 | 15.32 | 17.25 | 41.91 | 1.566 | 16.984 |
| 250 | 1.049 | 12.47 | 16.95 | 18.88 | 46.45 | 1.788 | 19.159 |
| 300 | 1.038 | 13.38 | 17.97 | 19.91 | 49.37 | 2.028 | 20.666 |
| 350 | 1.029 | 14.01 | 18.65 | 20.59 | 51.34 | 2.280 | 21.747 |
| 400 | 1.022 | 14.46 | 19.12 | 21.06 | 52.71 | 2.541 | 22.548 |
| 450 | 1.017 | 14.78 | 19.45 | 21.39 | 53.70 | 2.807 | 23.161 |
| 500 | 1.013 | 15.03 | 19.70 | 21.64 | 54.44 | 3.077 | 23.644 |
| 600 | 1.007 | 15.36 | 20.03 | 21.97 | 55.44 | 3.627 | 24.359 |
| 700 | 1.003 | 15.57 | 20.24 | 22.18 | 56.07 | 4.185 | 24.869 |
| 800 | 1.001 | 15.71 | 20.37 | 22.32 | 56.48 | 4.748 | 25.263 |
| 900 | 0.999 | 15.81 | 20.47 | 22.41 | 56.77 | 5.314 | 25.584 |
| 1000 | 0.998 | 15.88 | 20.54 | 22.48 | 56.98 | 5.883 | 25.859 |

Under 30 K the mesh is too coarse for the few modes that count.

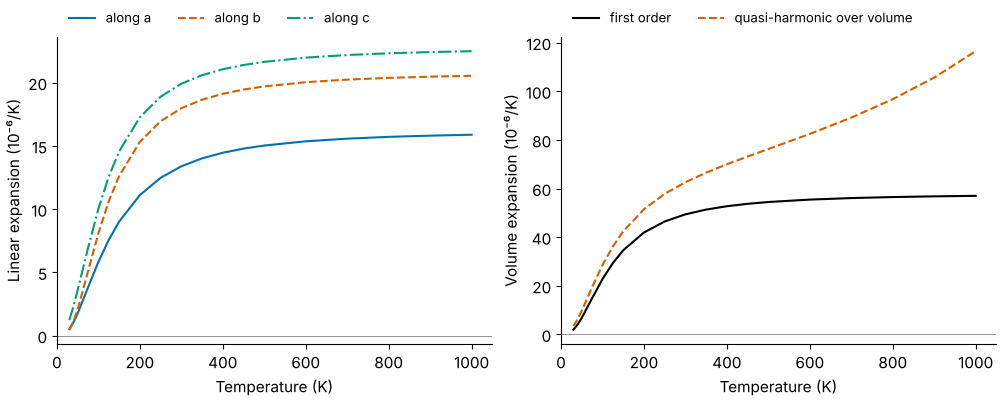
The coefficients of thermal expansion of S8, along the conventional cell's axes to first order (left) and of its volume (right). The quasi-harmonic curve ends where its least free energy leaves the volumes in the fit, or at 1,000 K.

#### The quasi-harmonic approximation over volume

At each of these volumes the cell's shape and the atoms were relaxed in the static potential, and the phonons were calculated again. Energies are in meV per atom, the static one being measured from the static minimum.

| Change (%) | Volume (Å³/atom) | Static energy | Static pressure (GPa) | Lowest mode (THz) | Mean (THz) | Phonons' free energy at 0 K | 300 K | 600 K | 900 K | In the fit |
| --- | --- | --- | --- | --- | --- | --- | --- | --- | --- | --- |
| −3.5 | 12.781 | 2.91 | 2.091 | 0.36 | 9.638 | 59.79 | 30.92 | −59.78 | −188.12 | yes |
| −2.0 | 12.980 | 0.92 | 1.139 | 0.35 | 9.502 | 58.94 | 29.46 | −62.38 | −191.92 | yes |
| −1.0 | 13.112 | 0.23 | 0.551 | 0.34 | 9.416 | 58.41 | 28.54 | −64.03 | −194.32 | yes |
| 0.0 | 13.244 | 0.00 | 0.000 | 0.34 | 9.330 | 57.88 | 27.57 | −65.76 | −196.87 | yes |
| 1.0 | 13.377 | 0.22 | −0.522 | 0.33 | 9.248 | 57.37 | 26.65 | −67.42 | −199.30 | yes |
| 2.0 | 13.509 | 0.85 | −1.008 | 0.32 | 9.164 | 56.85 | 25.67 | −69.19 | −201.90 | yes |
| 3.5 | 13.708 | 2.53 | −1.680 | 0.31 | 9.046 | 56.12 | 24.27 | −71.74 | −205.65 | yes |
| 5.0 | 13.907 | 4.99 | −2.292 | 0.28 | 8.928 | 55.39 | 22.79 | −74.44 | −209.62 | yes |
| 7.0 | 14.172 | 9.40 | −3.019 | 0.28 | 8.782 | 54.48 | 20.93 | −77.86 | −214.67 | yes |
| 9.5 | 14.503 | 16.47 | −3.810 | 0.22 | 8.603 | 53.37 | 18.44 | −82.50 | −221.53 | yes |

The static energy is fitted by a third-order Birch–Murnaghan curve, which gives the calculated pressures within 0.01 GPa, and the phonons' free energy by a parabola, which misses it at 300 K by at most 0.047 meV per atom. Their sum F is least at the equilibrium volume. There B = V·∂²F/∂V², α = (∂s/∂V)/B with s the entropy, and Cp = Cv + T·V·B·α².

| T (K) | Volume (Å³/atom) | B (GPa) | α volume (10⁻⁶/K) | The same to first order | Cp (J/(K mol of atoms)) |
| --- | --- | --- | --- | --- | --- |
| 0 | 13.4029 | 51.4 | 0.0 | 0.0 | 0.000 |
| 50 | 13.4050 | 51.3 | 9.7 | 6.8 | 2.963 |
| 75 | 13.4098 | 51.0 | 19.4 | 14.9 | 6.137 |
| 100 | 13.4180 | 50.7 | 28.5 | 22.7 | 9.173 |
| 125 | 13.4287 | 50.3 | 36.2 | 29.3 | 11.792 |
| 150 | 13.4421 | 49.9 | 42.4 | 34.6 | 13.967 |
| 200 | 13.4739 | 48.9 | 51.5 | 41.9 | 17.205 |
| 250 | 13.5109 | 47.9 | 57.8 | 46.4 | 19.395 |
| 300 | 13.5518 | 46.9 | 62.6 | 49.4 | 20.926 |
| 350 | 13.5957 | 45.8 | 66.5 | 51.3 | 22.040 |
| 400 | 13.6422 | 44.8 | 70.0 | 52.7 | 22.885 |
| 450 | 13.6909 | 43.7 | 73.1 | 53.7 | 23.553 |
| 500 | 13.7421 | 42.5 | 76.2 | 54.4 | 24.102 |
| 600 | 13.8514 | 40.2 | 82.5 | 55.4 | 24.989 |
| 700 | 13.9711 | 37.9 | 89.2 | 56.1 | 25.734 |
| 800 | 14.1011 | 35.4 | 96.7 | 56.5 | 26.441 |
| 900 | 14.2444 | 32.9 | 105.6 | 56.8 | 27.181 |
| 1000 | 14.4032 | 30.2 | 116.5 | 57.0 | 28.017 |

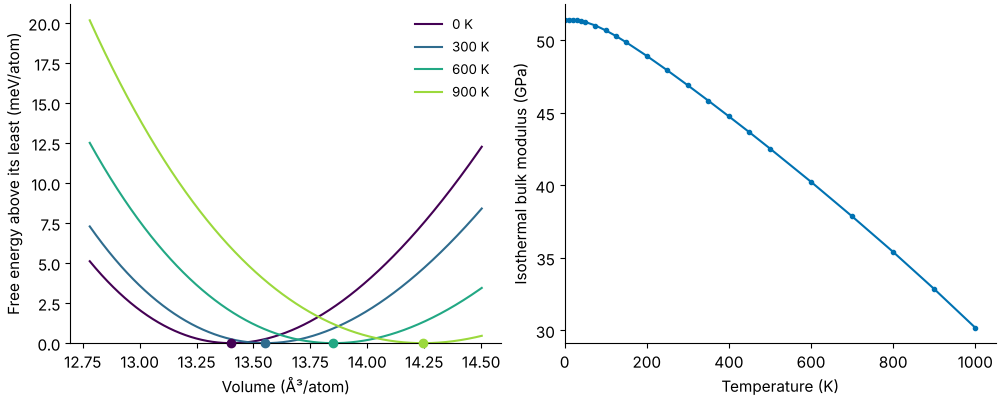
The fitted quasi-harmonic free energy of S8 against volume, each curve measured from its own lowest value, with a dot on each minimum that lies inside the range (left). The bulk modulus is the curvature at the minimum (right).

#### Error bars

The first-order calculation was repeated with a supercell of 165 atoms, a mesh of 8×6×6 and strains of ±1.0%. Its lowest mode is 0.34 THz. At 300 K the two runs give the following.

| Run | α along a (10⁻⁶/K) | along b | along c | α volume | γ = αBV/Cv | Static B (GPa) | Cp (J/(K mol of atoms)) | Entropy (J/(K mol of atoms)) |
| --- | --- | --- | --- | --- | --- | --- | --- | --- |
| Main | 13.38 | 17.97 | 19.91 | 49.37 | 1.04 | 53.59 | 20.67 | 21.62 |
| Repeated | 13.21 | 19.06 | 20.62 | 51.47 | 1.08 | 53.62 | 20.69 | 21.69 |

The fit over volume was repeated without an outer volume.

| Fit | B (GPa) | α volume (10⁻⁶/K) |
| --- | --- | --- |
| All volumes | 46.89 | 62.59 |
| Without the smallest | 46.76 | 62.53 |
| Without the largest | 47.24 | 61.86 |

| Value | Source | Arithmetic | Change |
| --- | --- | --- | --- |
| Volume expansion, first order (10⁻⁶/K) | supercell, mesh and strain | 51.47 − 49.37 | 2.10 |
| Volume expansion, first order (10⁻⁶/K) | the two theories | 62.59 − 49.37 | 13.22 |
| Volume expansion, quasi-harmonic over volume (10⁻⁶/K) | the two theories | 49.37 − 62.59 | −13.22 |
| Volume expansion, quasi-harmonic over volume (10⁻⁶/K) | the fit's range | 61.86 − 62.59 | −0.73 |
| Grüneisen parameter, αBV/Cv | supercell, mesh and strain | 1.08 − 1.04 | 0.04 |
| Grüneisen parameter, αBV/Cv | the two theories | 13.22 × 0.0210, which is BV/Cv in 10⁶ K | 0.28 |
| Cp (J/(K mol of atoms)) | supercell, mesh and strain | 20.69 − 20.67 | 0.02 |
| Cp (J/(K mol of atoms)) | the expansion's bar | 2 × 13.39/49.37 × 0.33, which is Cp − Cv | 0.18 |
| Vibrational entropy (J/(K mol of atoms)) | supercell, mesh and strain | 21.69 − 21.62 | 0.07 |
| Static bulk modulus (GPa) | supercell, mesh and strain | 53.62 − 53.59 | 0.03 |
| Bulk modulus, quasi-harmonic over volume (GPa) | the fit's range | 47.24 − 46.89 | 0.35 |

A value's bar is the root of the sum of the squares of its changes, and at least one in the last place that is printed.

### The polymorph's values

| At 300 K | Value | Error bar | The bar covers |
| --- | --- | --- | --- |
| Volume expansion, first order (10⁻⁶/K) | 49.4 | ±13.4 | supercell, mesh and strain; the two theories |
| Volume expansion, quasi-harmonic over volume (10⁻⁶/K) | 62.6 | ±13.2 | the two theories; the fit's range |
| Grüneisen parameter, αBV/Cv | 1.04 | ±0.28 | supercell, mesh and strain; the two theories |
| Cp (J/(K mol of atoms)) | 20.67 | ±0.18 | supercell, mesh and strain; the expansion's bar |
| Vibrational entropy (J/(K mol of atoms)) | 21.62 | ±0.07 | supercell, mesh and strain |
| Static bulk modulus (GPa) | 53.6 | ±0.1 | supercell, mesh and strain |
| Bulk modulus, quasi-harmonic over volume (GPa) | 46.9 | ±0.3 | the fit's range |
| Cp (J/(g K)) | 0.727 | ±0.006 | supercell, mesh and strain; the expansion's bar |
| Debye temperature of the hot limit, from the mean square frequency (K) | 665 | not calculated | nothing |

The linear expansion of S8 at 300 K, to first order and in 10⁻⁶/K, is:

| Run | Along a | Along b | Along c | Least principal value | Middle | Greatest |
| --- | --- | --- | --- | --- | --- | --- |
| Main | 13.4 | 18.0 | 19.9 | 10.4 | 18.0 | 21.0 |
| Repeated with other settings | 13.2 | 19.1 | 20.6 | 12.0 | 18.3 | 21.2 |

As a test, six supercells were drawn from the harmonic phonons' own distribution of displacements, with zero-point motion. This is the rms force that the harmonic constants miss in them, as a share of the whole, at the first of 100, 300 and 600 K where it passes 40%. A large share need not shift an element's mean frequency much.

| T (K) | All atoms of S8 | O | Na | V | Sb | Ta |
| --- | --- | --- | --- | --- | --- | --- |
| 600 | 35% | 36% | 42% | 23% | 31% | 24% |

No bar covers anharmonicity beyond the quasi-harmonic level or the functional's error. For Na in S8 42% of the rms force isn't harmonic at 600 K, so that element's motion is rough from there. No separate long-range electric term is added to the phonons, so the splitting of longitudinal from transverse optical modes is missing at Γ and rough near it. Values above room temperature assume that the phase survives.

## Thermal conductivity of the lattice of polymorph S8

The phonons here are calculated in the learned interatomic potential that was used for the structure search.

Phonons carry heat in two ways. Each mode travels as a particle until it is scattered, which gives κ = Σ c·v·v·τ/V from its heat capacity c, group velocity v and lifetime τ. Where branches lie closer together than their widths, heat also passes between them like a wave. That second part, the coherence, comes from the terms of the Green–Kubo formula that join two different branches at one wave vector, each weighted by a Lorentzian of their difference in frequency with the sum of their widths. It is negligible in simple crystals, but its share grows with temperature, and it can dominate in large or soft cells. Both need the modes' widths, and so the cubic part of the energy.

### Polymorph S8

The structure (33 atoms in the primitive cell) is at rest in the potential, and its harmonic constants come from a supercell of 396 atoms.

#### How anharmonic it is

Six supercells were drawn at each temperature from the harmonic phonons' own distribution of displacements, with zero-point motion and without modes under 0.3 THz. The measure is the rms of the force that the harmonic constants miss, over the rms of the whole force. Perturbation theory is taken here to be rough where that passes 0.4.

| T (K) | All atoms | O | Na | V | Sb | Ta |
| --- | --- | --- | --- | --- | --- | --- |
| 100 | 0.164 | 0.162 | 0.205 | 0.147 | 0.165 | 0.154 |
| 300 | 0.241 | 0.247 | 0.291 | 0.184 | 0.217 | 0.213 |
| 600 | 0.347 | 0.363 | 0.421 | 0.229 | 0.306 | 0.239 |

#### Third-order force constants

Each atom of the primitive cell was moved by ±0.03 Å along each axis, together with each atom within 5.08 Å of it, in a supercell of 165 atoms. That took 45,684 supercells. From the force F on a third atom, Φ = −[F(+,+) − F(+,−) − F(−,+) + F(−,−)]/(4h²), where h is the step. The constants were kept for the 23,403 ordered sets of three atoms, the first in the primitive cell, that all lie within that range of one another. They should not depend on the order of the three, and averaging over the orders changed them by 0.38%. They should also sum to zero over any one atom, since moving the whole crystal costs nothing. The cut-off breaks that rule slightly, and restoring it changed them by 0.80%.

#### Widths

A mode decays into two others, or merges with one, at a rate given by the golden rule, and its width is that rate over 2π. The sum runs over a mesh of 150 wave vectors, of which 76 are distinct, with tetrahedra for the conservation of energy. Natural isotopes add a width that doesn't depend on temperature. Widths here are full widths in THz, and a lifetime is τ = 1/(2π × width). These are the optical modes at Γ. The rule fails for a mode that is wider than its frequency, and overstates the isotopes' width in a flat branch. No separate long-range electric term is added to the phonons, so the splitting of longitudinal from transverse optical modes is missing at Γ and rough near it.

| Mode | THz | Width at 100 K | 300 K | 600 K | From isotopes | Lifetime at 300 K (ps) |
| --- | --- | --- | --- | --- | --- | --- |
| 4 | 2.28 | 0.0178 | 0.0849 | 0.1823 | 0.0000 | 1.87 |
| 5 | 2.40 | 0.0226 | 0.1030 | 0.2179 | 0.0000 | 1.54 |
| 6 | 2.77 | 0.0142 | 0.0655 | 0.1385 | 0.0000 | 2.43 |
| 7 | 2.99 | 0.0460 | 0.1888 | 0.3919 | 0.0001 | 0.842 |
| 8 | 3.14 | 0.0187 | 0.0941 | 0.2017 | 0.0001 | 1.69 |
| 9 | 3.48 | 0.0159 | 0.0792 | 0.1698 | 0.0000 | 2.01 |
| 10 | 3.57 | 0.0243 | 0.1033 | 0.2163 | 0.0000 | 1.54 |
| 11 | 3.66 | 0.0183 | 0.0859 | 0.1830 | 0.0000 | 1.85 |
| 12 | 3.91 | 0.0260 | 0.1220 | 0.2596 | 0.0000 | 1.30 |
| 13 | 4.05 | 0.0204 | 0.1014 | 0.2168 | 0.0000 | 1.57 |
| 14 | 4.15 | 0.0272 | 0.1230 | 0.2601 | 0.0000 | 1.29 |
| 15 | 4.19 | 0.0244 | 0.1179 | 0.2522 | 0.0001 | 1.35 |
| 16 | 4.34 | 0.0273 | 0.1262 | 0.2688 | 0.0000 | 1.26 |
| 17 | 4.41 | 0.0227 | 0.1031 | 0.2191 | 0.0000 | 1.54 |
| 18 | 4.58 | 0.0264 | 0.1330 | 0.2858 | 0.0000 | 1.20 |
| 19 | 4.69 | 0.0161 | 0.0678 | 0.1425 | 0.0000 | 2.35 |
| 20 | 4.78 | 0.0176 | 0.0885 | 0.1908 | 0.0000 | 1.80 |
| 21 | 4.83 | 0.0198 | 0.0897 | 0.1908 | 0.0000 | 1.77 |
| 22 | 5.09 | 0.0364 | 0.1374 | 0.2866 | 0.0000 | 1.16 |
| 23 | 5.15 | 0.0285 | 0.1194 | 0.2518 | 0.0000 | 1.33 |
| 24 | 5.33 | 0.0249 | 0.1113 | 0.2368 | 0.0000 | 1.43 |
| 25 | 5.53 | 0.0352 | 0.1398 | 0.2934 | 0.0000 | 1.14 |
| 26 | 5.63 | 0.0530 | 0.1802 | 0.3706 | 0.0000 | 0.883 |
| 27 | 5.68 | 0.0278 | 0.1090 | 0.2282 | 0.0000 | 1.46 |
| 28 | 5.79 | 0.0389 | 0.1501 | 0.3134 | 0.0001 | 1.06 |
| 29 | 5.82 | 0.0366 | 0.1445 | 0.3030 | 0.0000 | 1.10 |
| 30 | 5.94 | 0.0424 | 0.1634 | 0.3420 | 0.0000 | 0.974 |
| 31 | 5.96 | 0.0532 | 0.1862 | 0.3845 | 0.0000 | 0.855 |
| 32 | 6.17 | 0.0365 | 0.1443 | 0.3027 | 0.0000 | 1.10 |
| 33 | 6.39 | 0.0439 | 0.1608 | 0.3351 | 0.0000 | 0.989 |
| 34 | 6.45 | 0.0341 | 0.1333 | 0.2792 | 0.0000 | 1.19 |
| 35 | 6.52 | 0.0307 | 0.1211 | 0.2551 | 0.0000 | 1.31 |
| 36 | 6.69 | 0.0362 | 0.1379 | 0.2883 | 0.0000 | 1.15 |
| 37 | 6.70 | 0.0406 | 0.1553 | 0.3248 | 0.0000 | 1.02 |
| 38 | 6.79 | 0.0325 | 0.1241 | 0.2598 | 0.0000 | 1.28 |
| 39 | 6.83 | 0.0360 | 0.1345 | 0.2811 | 0.0000 | 1.18 |
| 40 | 6.98 | 0.0551 | 0.1998 | 0.4148 | 0.0001 | 0.796 |
| 41 | 7.16 | 0.0487 | 0.1600 | 0.3288 | 0.0000 | 0.994 |
| 42 | 7.31 | 0.0399 | 0.1344 | 0.2770 | 0.0000 | 1.18 |
| 43 | 7.48 | 0.0340 | 0.1126 | 0.2325 | 0.0000 | 1.41 |
| 44 | 7.53 | 0.0421 | 0.1398 | 0.2878 | 0.0000 | 1.14 |
| 45 | 7.71 | 0.0696 | 0.2256 | 0.4635 | 0.0001 | 0.705 |
| 46 | 7.72 | 0.0422 | 0.1455 | 0.3011 | 0.0001 | 1.09 |
| 47 | 7.77 | 0.0796 | 0.2809 | 0.5825 | 0.0002 | 0.566 |
| 48 | 7.88 | 0.0507 | 0.1673 | 0.3440 | 0.0001 | 0.951 |
| 49 | 8.01 | 0.0514 | 0.1667 | 0.3423 | 0.0001 | 0.954 |
| 50 | 8.06 | 0.0572 | 0.1884 | 0.3875 | 0.0002 | 0.844 |
| 51 | 8.10 | 0.0535 | 0.1815 | 0.3752 | 0.0001 | 0.877 |
| 52 | 8.25 | 0.0899 | 0.2770 | 0.5638 | 0.0002 | 0.574 |
| 53 | 8.32 | 0.0804 | 0.2637 | 0.5426 | 0.0002 | 0.603 |
| 54 | 8.59 | 0.0664 | 0.2092 | 0.4273 | 0.0001 | 0.760 |
| 55 | 8.73 | 0.0685 | 0.2191 | 0.4500 | 0.0002 | 0.726 |
| 56 | 8.81 | 0.0766 | 0.2185 | 0.4398 | 0.0001 | 0.728 |
| 57 | 8.90 | 0.1003 | 0.2865 | 0.5789 | 0.0003 | 0.555 |
| 58 | 9.18 | 0.0807 | 0.2501 | 0.5111 | 0.0004 | 0.635 |
| 59 | 9.20 | 0.0931 | 0.2727 | 0.5515 | 0.0002 | 0.583 |
| 60 | 9.28 | 0.1160 | 0.3220 | 0.6441 | 0.0003 | 0.494 |
| 61 | 9.57 | 0.0817 | 0.2338 | 0.4713 | 0.0006 | 0.679 |
| 62 | 9.70 | 0.0879 | 0.2487 | 0.5002 | 0.0004 | 0.639 |
| 63 | 10.20 | 0.1191 | 0.3138 | 0.6259 | 0.0020 | 0.504 |
| 64 | 10.23 | 0.1129 | 0.2885 | 0.5716 | 0.0022 | 0.548 |
| 65 | 10.49 | 0.1127 | 0.2870 | 0.5677 | 0.0015 | 0.552 |
| 66 | 10.59 | 0.0945 | 0.2635 | 0.5306 | 0.0004 | 0.603 |
| 67 | 10.71 | 0.1444 | 0.3814 | 0.7580 | 0.0028 | 0.414 |
| 68 | 10.93 | 0.1250 | 0.3231 | 0.6411 | 0.0022 | 0.489 |
| 69 | 11.26 | 0.1369 | 0.3226 | 0.6307 | 0.0007 | 0.492 |
| 70 | 11.47 | 0.1397 | 0.3285 | 0.6426 | 0.0023 | 0.481 |
| 71 | 11.54 | 0.1344 | 0.3181 | 0.6215 | 0.0022 | 0.497 |
| 72 | 11.61 | 0.1227 | 0.2902 | 0.5675 | 0.0004 | 0.548 |
| 73 | 11.78 | 0.1451 | 0.3658 | 0.7227 | 0.0004 | 0.435 |
| 74 | 11.89 | 0.1620 | 0.3751 | 0.7329 | 0.0031 | 0.421 |
| 75 | 12.18 | 0.2034 | 0.4532 | 0.8786 | 0.0007 | 0.351 |
| 76 | 12.26 | 0.1363 | 0.3248 | 0.6354 | 0.0014 | 0.488 |
| 77 | 12.44 | 0.1267 | 0.2939 | 0.5754 | 0.0037 | 0.535 |
| 78 | 12.70 | 0.1725 | 0.3806 | 0.7360 | 0.0012 | 0.417 |
| 79 | 13.15 | 0.1134 | 0.2670 | 0.5237 | 0.0020 | 0.592 |
| 80 | 13.39 | 0.1482 | 0.3112 | 0.5947 | 0.0069 | 0.500 |
| 81 | 13.58 | 0.1464 | 0.2989 | 0.5693 | 0.0019 | 0.529 |
| 82 | 13.72 | 0.1954 | 0.4196 | 0.8053 | 0.0061 | 0.374 |
| 83 | 13.78 | 0.1485 | 0.3055 | 0.5814 | 0.0018 | 0.518 |
| 84 | 13.96 | 0.1631 | 0.3386 | 0.6456 | 0.0035 | 0.465 |
| 85 | 14.09 | 0.1771 | 0.3712 | 0.7096 | 0.0037 | 0.424 |
| 86 | 14.19 | 0.1899 | 0.3907 | 0.7437 | 0.0014 | 0.406 |
| 87 | 14.41 | 0.1875 | 0.3649 | 0.6857 | 0.0046 | 0.431 |
| 88 | 14.98 | 0.1272 | 0.2836 | 0.5489 | 0.0063 | 0.549 |
| 89 | 15.19 | 0.0944 | 0.2038 | 0.3916 | 0.0033 | 0.768 |
| 90 | 15.78 | 0.1122 | 0.2360 | 0.4505 | 0.0039 | 0.663 |
| 91 | 16.06 | 0.1144 | 0.2384 | 0.4545 | 0.0014 | 0.664 |
| 92 | 16.61 | 0.1099 | 0.2240 | 0.4249 | 0.0030 | 0.701 |
| 93 | 18.11 | 0.1815 | 0.3337 | 0.6153 | 0.0098 | 0.463 |
| 94 | 18.71 | 0.1611 | 0.3004 | 0.5576 | 0.0044 | 0.522 |
| 95 | 22.05 | 0.1493 | 0.2369 | 0.4176 | 0.0449 | 0.565 |
| 96 | 24.22 | 0.0504 | 0.0697 | 0.1175 | 0.0357 | 1.51 |
| 97 | 24.95 | 0.0213 | 0.0296 | 0.0497 | 0.0000 | 5.38 |
| 98 | 25.33 | 0.0328 | 0.0435 | 0.0720 | 0.0194 | 2.53 |
| 99 | 25.52 | 0.0167 | 0.0227 | 0.0378 | 0.0198 | 3.74 |

Over the whole mesh at 300 K, with the branches numbered by frequency and the means weighted by heat capacity:

| Branch | Mean THz | Heat capacity (kJ/(m³ K)) | Mean speed (km/s) | Mean width (THz) | Particle conductivity (mW/(m K)) |
| --- | --- | --- | --- | --- | --- |
| 1 | 1.56 | 31.2 | 1.685 | 0.0426 | 243.9 |
| 2 | 1.92 | 31.1 | 2.108 | 0.0545 | 379.1 |
| 3 | 2.26 | 31.0 | 1.515 | 0.0678 | 219.9 |
| 4 | 2.54 | 31.2 | 0.951 | 0.0960 | 29.5 |
| 5 | 2.73 | 31.1 | 1.016 | 0.0885 | 25.0 |
| 6 | 2.91 | 31.0 | 0.838 | 0.0828 | 19.1 |
| 7 | 3.08 | 31.0 | 0.703 | 0.0951 | 11.1 |
| 8 | 3.24 | 30.9 | 0.751 | 0.0953 | 13.6 |
| 9 | 3.41 | 30.8 | 0.744 | 0.0830 | 13.6 |
| 10 | 3.59 | 30.7 | 0.577 | 0.0875 | 8.0 |
| 11 | 3.76 | 30.7 | 0.549 | 0.0846 | 7.5 |
| 12 | 3.94 | 30.6 | 0.508 | 0.0911 | 5.9 |
| 13 | 4.10 | 30.5 | 0.458 | 0.1094 | 3.9 |
| 14 | 4.20 | 30.4 | 0.427 | 0.1267 | 2.8 |
| 15 | 4.32 | 30.4 | 0.519 | 0.1243 | 4.5 |
| 16 | 4.45 | 30.3 | 0.478 | 0.1172 | 4.1 |
| 17 | 4.59 | 30.2 | 0.441 | 0.1079 | 3.7 |
| 18 | 4.72 | 30.1 | 0.361 | 0.1064 | 2.5 |
| 19 | 4.83 | 30.1 | 0.406 | 0.1029 | 3.0 |
| 20 | 4.92 | 30.0 | 0.401 | 0.1072 | 3.0 |
| 21 | 5.02 | 29.9 | 0.412 | 0.1172 | 3.0 |
| 22 | 5.13 | 29.9 | 0.434 | 0.1244 | 2.9 |
| 23 | 5.25 | 29.8 | 0.454 | 0.1242 | 3.3 |
| 24 | 5.37 | 29.7 | 0.400 | 0.1375 | 2.3 |
| 25 | 5.47 | 29.7 | 0.356 | 0.1312 | 2.0 |
| 26 | 5.57 | 29.6 | 0.337 | 0.1409 | 1.8 |
| 27 | 5.66 | 29.5 | 0.371 | 0.1355 | 2.0 |
| 28 | 5.76 | 29.4 | 0.447 | 0.1430 | 2.7 |
| 29 | 5.86 | 29.4 | 0.407 | 0.1389 | 2.2 |
| 30 | 5.96 | 29.3 | 0.405 | 0.1444 | 2.4 |
| 31 | 6.05 | 29.2 | 0.403 | 0.1431 | 2.1 |
| 32 | 6.15 | 29.2 | 0.404 | 0.1476 | 2.1 |
| 33 | 6.27 | 29.1 | 0.445 | 0.1551 | 2.3 |
| 34 | 6.36 | 29.0 | 0.448 | 0.1502 | 2.5 |
| 35 | 6.46 | 28.9 | 0.482 | 0.1431 | 3.0 |
| 36 | 6.56 | 28.8 | 0.403 | 0.1408 | 2.2 |
| 37 | 6.67 | 28.8 | 0.446 | 0.1410 | 2.7 |
| 38 | 6.78 | 28.7 | 0.510 | 0.1400 | 3.6 |
| 39 | 6.88 | 28.6 | 0.471 | 0.1426 | 2.8 |
| 40 | 6.97 | 28.5 | 0.490 | 0.1436 | 3.0 |
| 41 | 7.10 | 28.4 | 0.536 | 0.1471 | 3.5 |
| 42 | 7.23 | 28.3 | 0.432 | 0.1488 | 2.4 |
| 43 | 7.34 | 28.2 | 0.351 | 0.1530 | 1.5 |
| 44 | 7.46 | 28.1 | 0.411 | 0.1566 | 1.9 |
| 45 | 7.57 | 28.0 | 0.419 | 0.1710 | 1.8 |
| 46 | 7.67 | 27.9 | 0.406 | 0.1797 | 1.6 |
| 47 | 7.75 | 27.8 | 0.414 | 0.1881 | 1.6 |
| 48 | 7.84 | 27.8 | 0.360 | 0.1924 | 1.2 |
| 49 | 7.93 | 27.7 | 0.346 | 0.2032 | 1.0 |
| 50 | 8.03 | 27.6 | 0.358 | 0.2020 | 1.1 |
| 51 | 8.17 | 27.5 | 0.375 | 0.2150 | 1.1 |
| 52 | 8.29 | 27.3 | 0.386 | 0.2397 | 1.1 |
| 53 | 8.42 | 27.2 | 0.570 | 0.2400 | 2.7 |
| 54 | 8.58 | 27.1 | 0.553 | 0.2498 | 2.2 |
| 55 | 8.73 | 26.9 | 0.349 | 0.2731 | 0.8 |
| 56 | 8.87 | 26.8 | 0.395 | 0.2488 | 1.2 |
| 57 | 8.97 | 26.7 | 0.423 | 0.2504 | 1.3 |
| 58 | 9.12 | 26.5 | 0.416 | 0.2541 | 1.2 |
| 59 | 9.28 | 26.4 | 0.292 | 0.2794 | 0.6 |
| 60 | 9.45 | 26.2 | 0.407 | 0.2491 | 1.1 |
| 61 | 9.61 | 26.0 | 0.282 | 0.2602 | 0.5 |
| 62 | 9.89 | 25.7 | 0.769 | 0.2636 | 6.0 |
| 63 | 10.21 | 25.4 | 0.285 | 0.2854 | 0.5 |
| 64 | 10.37 | 25.2 | 0.340 | 0.2956 | 0.6 |
| 65 | 10.53 | 25.1 | 0.259 | 0.2804 | 0.4 |
| 66 | 10.73 | 24.9 | 0.367 | 0.3176 | 0.7 |
| 67 | 10.90 | 24.7 | 0.426 | 0.3289 | 0.9 |
| 68 | 11.09 | 24.5 | 0.473 | 0.3157 | 1.2 |
| 69 | 11.31 | 24.2 | 0.362 | 0.3087 | 0.7 |
| 70 | 11.44 | 24.1 | 0.404 | 0.3110 | 0.8 |
| 71 | 11.57 | 23.9 | 0.325 | 0.3047 | 0.5 |
| 72 | 11.72 | 23.8 | 0.389 | 0.3172 | 0.8 |
| 73 | 11.89 | 23.6 | 0.399 | 0.3567 | 0.7 |
| 74 | 12.07 | 23.4 | 0.529 | 0.3667 | 1.3 |
| 75 | 12.26 | 23.1 | 0.392 | 0.4257 | 0.6 |
| 76 | 12.44 | 22.9 | 0.424 | 0.4676 | 0.8 |
| 77 | 12.67 | 22.7 | 0.673 | 0.3572 | 1.8 |
| 78 | 13.08 | 22.2 | 0.772 | 0.3697 | 3.2 |
| 79 | 13.28 | 22.0 | 0.455 | 0.3385 | 1.0 |
| 80 | 13.44 | 21.8 | 0.405 | 0.3454 | 0.7 |
| 81 | 13.61 | 21.6 | 0.308 | 0.3549 | 0.4 |
| 82 | 13.73 | 21.4 | 0.358 | 0.3595 | 0.5 |
| 83 | 13.85 | 21.3 | 0.353 | 0.3696 | 0.5 |
| 84 | 14.00 | 21.1 | 0.415 | 0.3477 | 0.7 |
| 85 | 14.16 | 20.9 | 0.448 | 0.3484 | 0.8 |
| 86 | 14.37 | 20.7 | 0.672 | 0.3338 | 1.9 |
| 87 | 14.59 | 20.4 | 0.675 | 0.3194 | 2.1 |
| 88 | 15.16 | 19.8 | 0.805 | 0.2505 | 3.3 |
| 89 | 15.52 | 19.4 | 0.800 | 0.2318 | 4.2 |
| 90 | 15.90 | 18.9 | 0.823 | 0.2473 | 3.7 |
| 91 | 16.42 | 18.3 | 0.854 | 0.2519 | 4.0 |
| 92 | 17.04 | 17.6 | 1.876 | 0.2831 | 15.8 |
| 93 | 18.18 | 16.3 | 0.311 | 0.3639 | 0.3 |
| 94 | 18.80 | 15.6 | 1.122 | 0.3156 | 4.2 |
| 95 | 22.06 | 12.3 | 0.399 | 0.2883 | 0.4 |
| 96 | 24.32 | 10.2 | 0.369 | 0.1385 | 0.6 |
| 97 | 25.17 | 9.5 | 0.547 | 0.0604 | 3.6 |
| 98 | 25.43 | 9.3 | 0.444 | 0.0733 | 2.0 |
| 99 | 25.80 | 9.0 | 0.740 | 0.0434 | 7.7 |

The heat capacity comes to 2.55 MJ/(m³ K), and the last column to 1.17 W/(m K). The mean mode moves at 0.54 km/s and has a width of 0.20 THz, against a mean spacing between branches of 26.01/99 = 0.26 THz. Weighted by the particle conductivity, the median speed is 2.91 km/s, the median lifetime 5.0 ps and the median mean free path 16 nm.

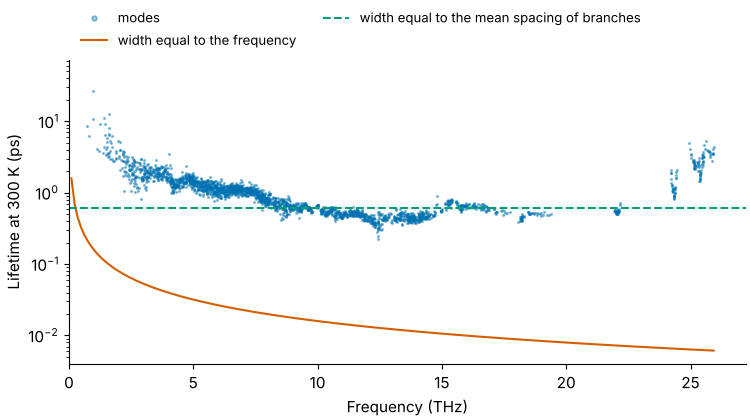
The lifetimes at 300 K of 2,500 modes of S8, picked at random from the mesh's distinct wave vectors. Modes below the dashed line overlap their neighbours, as do some above it where branches crowd. Below the solid line a mode would hardly oscillate, and none of those drawn lies there.

#### The conductivity

Conductivities are in W/(m K). x, y and z are the Cartesian axes in which the conventional cell's unit vectors are a = (1.000, 0.000, 0.000), b = (−0.182, 0.983, 0.000), c = (−0.196, −0.335, 0.922).

| T (K) | xx | yy | zz | yz | xz | xy | Mean as particles | Mean between branches | Mean in total | Width ÷ frequency, capped at 100%, mean by heat capacity |
| --- | --- | --- | --- | --- | --- | --- | --- | --- | --- | --- |
| 50 | 18.484 | 15.910 | 16.960 | 3.873 | 3.842 | 1.783 | 17.104 | 0.014 | 17.118 | 0.2% |
| 100 | 5.317 | 4.235 | 4.532 | 0.895 | 0.888 | 0.412 | 4.574 | 0.121 | 4.695 | 0.7% |
| 150 | 3.233 | 2.515 | 2.679 | 0.477 | 0.468 | 0.212 | 2.558 | 0.251 | 2.809 | 1.2% |
| 200 | 2.507 | 1.921 | 2.036 | 0.330 | 0.316 | 0.137 | 1.802 | 0.353 | 2.155 | 1.6% |
| 300 | 1.938 | 1.463 | 1.539 | 0.211 | 0.194 | 0.075 | 1.166 | 0.481 | 1.647 | 2.5% |
| 400 | 1.688 | 1.269 | 1.329 | 0.159 | 0.141 | 0.050 | 0.876 | 0.553 | 1.429 | 3.3% |
| 500 | 1.538 | 1.160 | 1.212 | 0.128 | 0.112 | 0.036 | 0.706 | 0.598 | 1.303 | 4.2% |
| 600 | 1.435 | 1.089 | 1.136 | 0.109 | 0.094 | 0.028 | 0.592 | 0.628 | 1.220 | 5.0% |
| 750 | 1.327 | 1.018 | 1.060 | 0.089 | 0.075 | 0.021 | 0.478 | 0.657 | 1.135 | 6.2% |
| 900 | 1.250 | 0.971 | 1.009 | 0.075 | 0.064 | 0.017 | 0.401 | 0.676 | 1.077 | 7.4% |

At 300 K the principal values are 1.28, 1.60 and 2.06, and the terms between branches give 29% of the mean. From 300 to 600 K the mean goes as T to the power −0.43, where particles with a classical heat capacity would give −1. The value at 50 K hangs on few modes, and is the least sure.

With the heat capacity C, the mean conductivity gives the diffusivity κ/C, which sets how fast a change of temperature spreads, and the effusivity √(κC), which sets how much heat a surface takes up.

| T (K) | κ (W/(m K)) | C (MJ/(m³ K)) | Diffusivity (mm²/s) | Effusivity (W √s/(m² K)) |
| --- | --- | --- | --- | --- |
| 100 | 4.69 | 1.12 | 4.18 | 2300 |
| 300 | 1.65 | 2.55 | 0.646 | 2050 |
| 600 | 1.22 | 2.95 | 0.414 | 1900 |

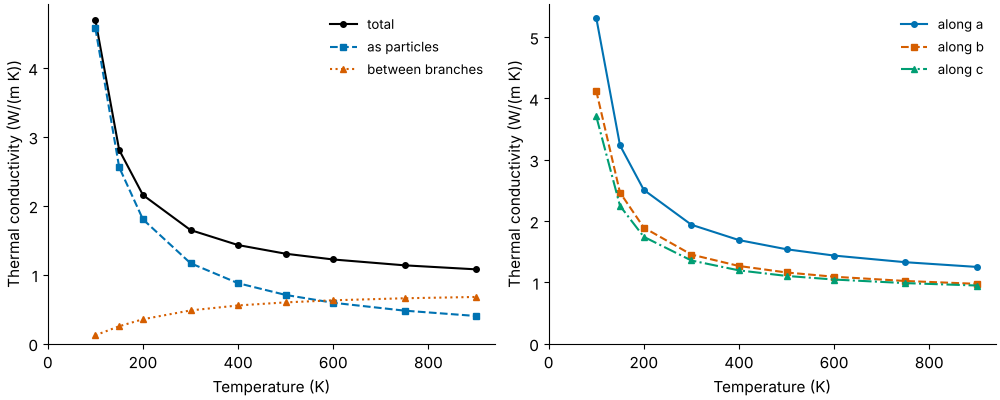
The lattice's thermal conductivity of S8, from the first run (on a mesh, with Lorentzian lines), as the mean over directions with its two parts (left), and in total along the conventional cell's axes (right).

#### Which phonons carry it

| Frequency (THz) | Particle conductivity at 300 K (mW/(m K)) |
| --- | --- |
| 0.00 to 1.30 | 290.2 |
| 1.30 to 2.60 | 586.7 |
| 2.60 to 3.90 | 94.8 |
| 3.90 to 5.20 | 38.1 |
| 5.20 to 6.50 | 30.1 |
| 6.50 to 7.80 | 28.8 |
| 7.80 to 9.10 | 14.2 |
| 9.10 to 10.40 | 10.0 |
| 10.40 to 11.70 | 5.5 |
| 11.70 to 13.00 | 7.4 |
| 13.00 to 14.30 | 6.2 |
| 14.30 to 15.60 | 10.4 |
| 15.60 to 16.90 | 12.1 |
| 16.90 to 18.20 | 12.6 |
| 18.20 to 19.50 | 4.3 |
| 19.50 to 20.80 | 0.0 |
| 20.80 to 22.10 | 0.3 |
| 22.10 to 23.40 | 0.1 |
| 23.40 to 24.70 | 0.6 |
| 24.70 to 26.00 | 13.3 |

| Mean free path up to (nm) | Share of the particle conductivity |
| --- | --- |
| 0.24 | 1.0% |
| 0.48 | 4.3% |
| 0.96 | 11.7% |
| 1.9 | 19.6% |
| 3.9 | 27.6% |
| 7.7 | 34.5% |
| 15 | 48.8% |
| 31 | 69.0% |
| 62 | 89.3% |

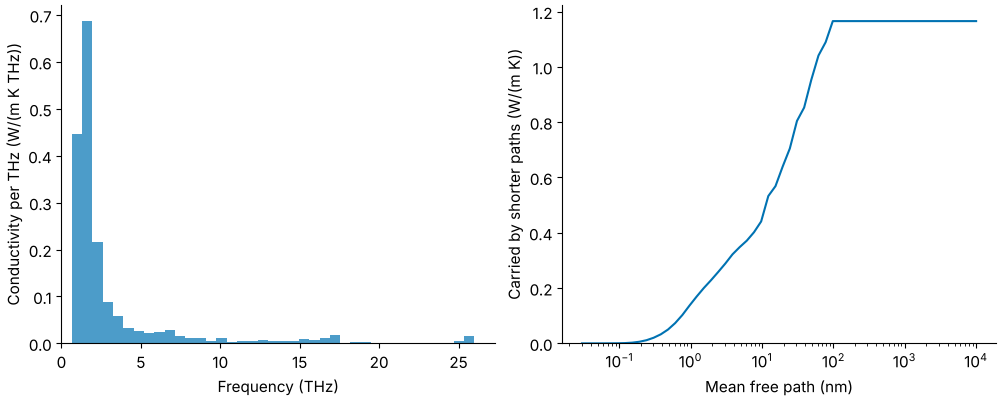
Which phonons of S8 carry the particle part of the conductivity at 300 K, by frequency (left) and accumulated over mean free path (right). Half of it comes from under 1.6 THz, and half from paths shorter than 16 nm.

Walls a distance L apart add a rate of about v/L to each mode. This is the mean conductivity with them, taking the terms between branches as unchanged, beside that of an isotopically pure crystal.

| T (K) | Large crystal | L = 10 nm | L = 30 nm | L = 100 nm | L = 1,000 nm | No isotopes |
| --- | --- | --- | --- | --- | --- | --- |
| 100 | 4.69 | 0.974 | 1.64 | 2.63 | 4.22 | 4.70 |
| 300 | 1.65 | 1.03 | 1.25 | 1.45 | 1.62 | 1.66 |
| 600 | 1.22 | 0.992 | 1.09 | 1.17 | 1.21 | 1.23 |

#### Convergence

At 300 K, as means over directions in W/(m K):

| Run | Wave vectors | Range of the constants (Å) | As particles | Between branches | Total |
| --- | --- | --- | --- | --- | --- |
| Main | 150 | 5.08 | 1.166 | 0.481 | 1.647 |
| Coarser mesh | 80 | 5.08 | 1.103 | 0.480 | 1.583 |
| Coarser mesh and shorter range | 80 | 4.17 | 1.108 | 0.480 | 1.588 |

The runs' differences give an error bar on the mean at 300 K. Where the finer mesh gives more, what a mesh misses is taken to go as its spacing.

| Source | Arithmetic | Change (W/(m K)) |
| --- | --- | --- |
| Mesh, carried on to an endless one | (1.647 − 1.583)/(∛(150/80) − 1) | 0.275 |
| Range of the constants | 1.588 − 1.583 | 0.005 |

The root of the sum of their squares is 0.275 W/(m K).

A finite mesh misses the longest sound waves, and relaxation times treat collisions that keep the crystal momentum as if they resisted the flow. Both tend to make the value too low, and leaving out four-phonon scattering and defects makes it too high.

### The polymorph's values

At 300 K the mean is 1.6 ± 0.3 W/(m K). That bar is the mean's alone, and covers the mesh and the range of the third-order constants, but those constants weren't tested against DFT for S8. It doesn't cover the harmonic supercell's size, four-phonon scattering, the shift of frequencies with temperature or defects, which may matter more.

At 300 K S8 conducts 1.94, 1.45 and 1.36 W/(m K) along its conventional axes a, b and c. Half of its particle part comes from mean free paths under 16 nm, and grains of 30 nm would bring the mean down to 1.25 W/(m K).

For Na in S8 42% of the rms force isn't harmonic at 600 K, so that element's motion is rough from there. No separate long-range electric term is added to the phonons, so the splitting of longitudinal from transverse optical modes is missing at Γ and rough near it. The values are for a perfect crystal, and assume that the phase survives at each temperature.

The mesh misses the longest sound waves, which its part of the bar doesn't cover. In other structures that left the conductivity too low as a rule, most of all when cold.

By direction the mesh's error is larger. At 300 K, the run with sampled wave vectors gives 2.18 ± 0.04, 1.87 ± 0.07 and 1.65 ± 0.04 W/(m K) along a, b and c of S8, against 1.94, 1.45 and 1.36.

## Inelastic neutron scattering of polymorph S8

The phonons here are calculated in the learned interatomic potential that was used for the structure search.

A neutron that creates a phonon loses that phonon's energy, so the scattering at each momentum transfer Q maps the spectrum. For one mode of angular frequency ω and eigenvector e, the strength is |Σ b·exp(−Q·U·Q/2)·(Q·e)/√m|²·(n + 1)·ħ/(2ω). Σ runs over the primitive cell's N atoms, b is the natural element's coherent scattering length in pymatgen's table, U the atom's mean square displacement, m its mass and n the mode's occupation. The dynamical matrix is taken at Q with the atoms' positions in its phases, so e already holds the phase factor through which the atoms interfere. S(Q, E) is the sum of the strengths in an energy bin, averaged over the directions of Q, and divided by N and by the bin's width. Modes under 0.1 THz are left out.

### Polymorph S8

The phonons are the learned potential's, from a supercell of 396 atoms. In each of 40 shells of Q, 0.25 1/Å thick, 100 vectors were drawn at random. The table gives S(Q, E) in thousandths of fm² per meV and atom, averaged over ranges of Q in 1/Å. Empty rows are skipped. Below the optical modes the scattering comes from few of the vectors, and is the least sure. Warming fills the low modes, but its thermal factor also weakens every one-phonon line, so the warm spectrum can lie under the cold one at high energies.

| Energy (meV) | 20 K, Q 0 to 2 | 20 K, Q 2 to 4 | 20 K, Q 4 to 6 | 20 K, Q 6 to 8 | 20 K, Q 8 to 10 | 300 K, Q 2 to 10 |
| --- | --- | --- | --- | --- | --- | --- |
| 0.0 to 2.6 | 0.1 | 0.6 | 1.9 | 9.9 | 29.9 | 73.0 |
| 2.6 to 5.2 | 0.2 | 5.0 | 8.6 | 16.5 | 30.3 | 70.1 |
| 5.2 to 7.8 | 0.6 | 8.4 | 20.3 | 33.3 | 74.4 | 105.1 |
| 7.8 to 10.4 | 0.9 | 15.8 | 32.7 | 61.0 | 93.1 | 114.3 |
| 10.4 to 13.0 | 1.6 | 21.3 | 48.1 | 86.7 | 122.5 | 119.3 |
| 13.0 to 15.6 | 1.2 | 15.6 | 36.6 | 68.1 | 96.1 | 82.8 |
| 15.6 to 18.2 | 1.0 | 15.5 | 35.6 | 66.4 | 98.5 | 74.0 |
| 18.2 to 20.8 | 1.0 | 17.4 | 39.6 | 72.4 | 106.5 | 75.2 |
| 20.8 to 23.4 | 1.2 | 16.9 | 40.5 | 72.7 | 106.6 | 70.3 |
| 23.4 to 26.0 | 1.1 | 15.7 | 38.0 | 68.5 | 103.3 | 63.9 |
| 26.0 to 28.6 | 1.2 | 13.8 | 32.5 | 59.2 | 88.1 | 52.2 |
| 28.6 to 31.2 | 1.3 | 11.3 | 25.9 | 48.3 | 75.0 | 41.3 |
| 31.2 to 33.8 | 1.7 | 12.7 | 29.6 | 58.0 | 83.4 | 46.2 |
| 33.8 to 36.4 | 1.3 | 9.6 | 23.5 | 43.2 | 62.1 | 34.2 |
| 36.4 to 39.0 | 1.3 | 9.0 | 23.8 | 43.1 | 62.4 | 33.1 |
| 39.0 to 41.6 | 0.7 | 5.7 | 16.5 | 28.1 | 42.3 | 22.2 |
| 41.6 to 44.2 | 1.6 | 9.3 | 28.3 | 50.7 | 71.1 | 35.4 |
| 44.2 to 46.8 | 1.3 | 8.2 | 24.3 | 40.4 | 59.1 | 28.7 |
| 46.8 to 49.4 | 1.9 | 11.1 | 31.1 | 51.5 | 77.0 | 37.6 |
| 49.4 to 52.0 | 1.6 | 8.1 | 21.6 | 39.0 | 56.4 | 27.3 |
| 52.0 to 54.6 | 1.0 | 4.4 | 12.8 | 21.9 | 31.5 | 15.6 |
| 54.6 to 57.2 | 2.4 | 11.3 | 29.3 | 52.1 | 75.9 | 37.1 |
| 57.2 to 59.8 | 2.0 | 8.6 | 22.7 | 40.5 | 58.9 | 28.5 |
| 59.8 to 62.4 | 0.6 | 3.2 | 7.7 | 14.1 | 18.9 | 9.7 |
| 62.4 to 65.0 | 0.6 | 3.4 | 9.6 | 16.9 | 25.0 | 12.0 |
| 65.0 to 67.6 | 0.6 | 3.1 | 8.3 | 15.2 | 22.9 | 10.7 |
| 67.6 to 70.2 | 0.3 | 2.1 | 5.3 | 10.5 | 15.4 | 7.1 |
| 70.2 to 72.8 | 0.2 | 0.9 | 2.4 | 4.2 | 6.2 | 2.9 |
| 72.8 to 75.4 | 0.5 | 1.9 | 4.8 | 7.6 | 12.7 | 5.7 |
| 75.4 to 78.0 | 0.2 | 1.5 | 3.9 | 7.4 | 10.3 | 4.7 |
| 78.0 to 80.6 | 0.1 | 0.7 | 1.9 | 2.7 | 4.6 | 2.0 |
| 80.6 to 83.2 | 0.0 | 0.0 | 0.0 | 0.0 | 0.0 | 0.0 |
| 88.4 to 91.0 | 0.1 | 0.4 | 1.3 | 2.0 | 3.2 | 1.3 |
| 91.0 to 93.6 | 0.3 | 1.2 | 2.8 | 5.5 | 8.4 | 3.4 |
| 98.8 to 101.4 | 0.2 | 1.2 | 3.0 | 5.5 | 7.7 | 3.3 |
| 101.4 to 104.0 | 0.1 | 0.4 | 1.3 | 2.2 | 3.5 | 1.2 |
| 104.0 to 106.6 | 0.4 | 2.2 | 5.4 | 10.0 | 14.8 | 5.7 |
| 106.6 to 109.2 | 0.1 | 0.6 | 1.6 | 2.6 | 4.2 | 1.5 |

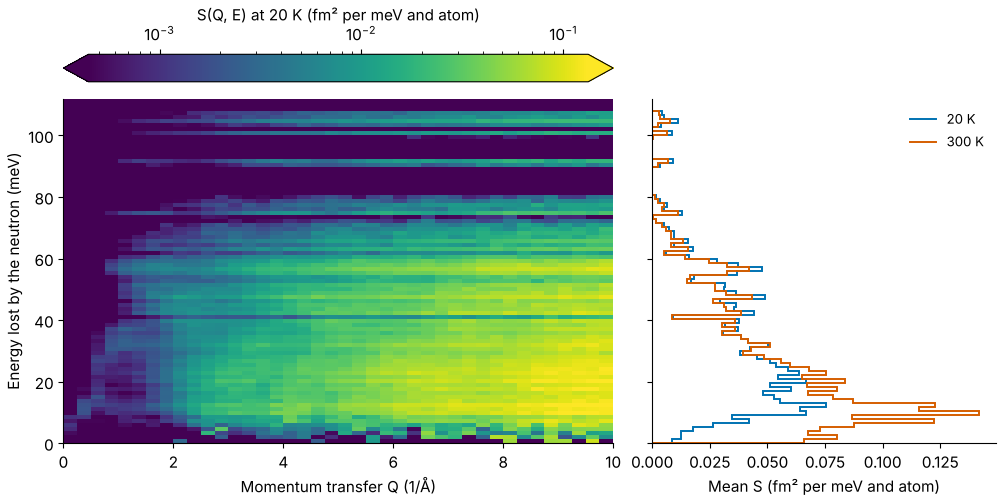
The coherent one-phonon scattering by a powder of S8 at 20 K (left, on a logarithmic scale), and its mean over Q from 2 to 10 1/Å at two temperatures (right). The speckle comes from sampling 100 vectors in each shell of Q.

These are the peaks of the mean spectrum at 20 K. A peak is a bin, 1.30 meV wide, that stands over three combined standard errors above the dip between it and any higher one. The search starts after the first bin that lies wholly above 0.1 THz, and at most the ten highest are listed.

| Energy (meV) | THz | S (fm² per meV and atom) | Standard error of S over ten batches of directions |
| --- | --- | --- | --- |
| 12.4 | 2.99 | 0.0752 | ±0.0015 |
| 17.6 | 4.25 | 0.0600 | ±0.0007 |
| 20.2 | 4.87 | 0.0666 | ±0.0009 |
| 22.8 | 5.50 | 0.0639 | ±0.0010 |
| 31.9 | 7.70 | 0.0504 | ±0.0005 |
| 37.1 | 8.96 | 0.0374 | ±0.0006 |
| 39.7 | 9.59 | 0.0374 | ±0.0009 |
| 42.3 | 10.22 | 0.0441 | ±0.0005 |
| 47.5 | 11.48 | 0.0491 | ±0.0006 |
| 56.6 | 13.68 | 0.0477 | ±0.0006 |

### Limits

As a test, six supercells were drawn from the harmonic phonons' own distribution of displacements, with zero-point motion. This is the rms force that the harmonic constants miss in them, as a share of the whole, at the first of 100, 300 and 600 K where it passes 40%. A large share need not shift an element's mean frequency much.

| T (K) | All atoms of S8 | O | Na | V | Sb | Ta |
| --- | --- | --- | --- | --- | --- | --- |
| 600 | 35% | 36% | 42% | 23% | 31% | 24% |

The bars cover the sampling alone. Incoherent scattering, absorption, scattering by several phonons and the modes' widths are left out, as is which Q and E an instrument can reach. For Na in S8 42% of the rms force isn't harmonic at 600 K, so that element's motion is rough from there. No separate long-range electric term is added to the phonons, so the splitting of longitudinal from transverse optical modes is missing at Γ and rough near it.

## Powder patterns and thermal motion of polymorph S8

DFT here is VASP in r²SCAN+rVV10.

The phonons here are calculated in the learned interatomic potential that was used for the structure search.

A powder pattern is how a laboratory would recognise the phase. The lines' places follow from the cell by Bragg's law, λ = 2d sin θ, and their strengths from the structure factor F = Σ f·exp(−2π² g·U·g)·exp(2πi g·r), summed over the atoms. Here g is the reciprocal vector of length 1/d, r an atom's place, U its tensor of mean square displacements, and f its scattering strength. For X-rays f starts at the atomic number and falls with sin θ/λ, and for neutrons it's a fixed length, which doesn't grow with the atomic number. Both come from standard tables for neutral, natural atoms. The wavelength is set to λ = 1.5406 Å (copper Kα₁) throughout.

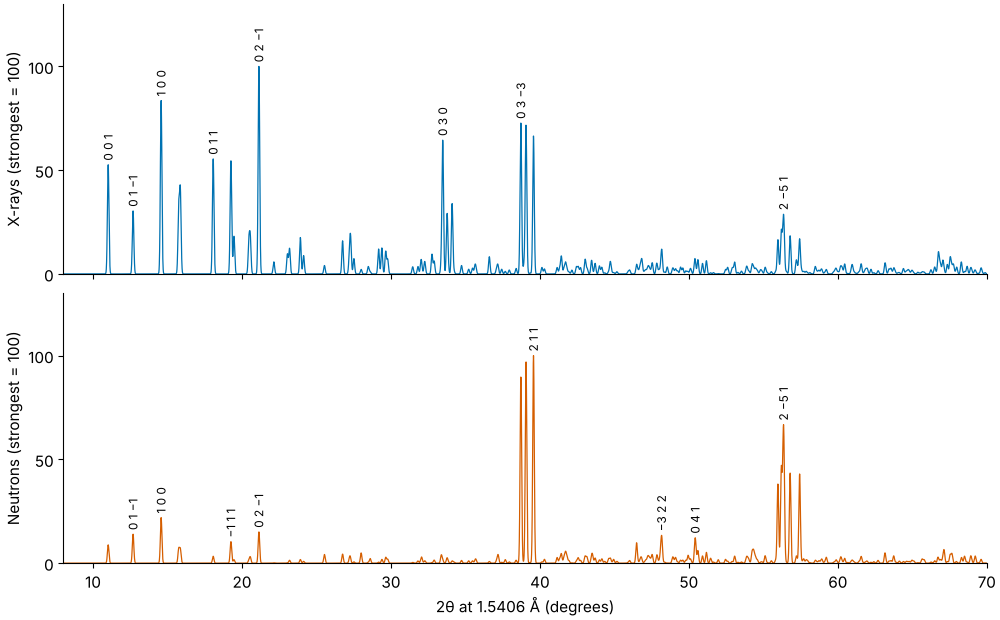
The calculated powder pattern of S8, for X-rays (top) and neutrons (bottom). Lines are given a full width of 0.12°, and some strong peaks are labelled, in the conventional cell of S8, by the reflection that adds the most at their top.

### Polymorph S8

DFT's static cell, in P1, has a = 6.376, b = 8.613 and c = 8.628 Å, with α = 106.8°, β = 101.4° and γ = 100.6°. The thermal strain comes from the learned potential's phonons in twelve strained cells. To first order it is the elastic compliance times Σ E·γ/V, where E is a mode's energy with its zero-point part, γ its Grüneisen tensor and V the volume. At 300 K that gives 0.58%, 0.72% and 0.78% along a, b and c. The cell then has a = 6.413, b = 8.675 and c = 8.695 Å, with α = 106.8°, β = 101.5° and γ = 100.6°, which is 2.0% larger in volume. The fractional coordinates are left as DFT's.

#### Thermal motion

An atom of mass m has U = Σ E·e·e*/(m·ω²), averaged over the mesh's wave vectors and summed over the branches, where E is a mode's energy with its zero-point part and e the atom's part of its eigenvector. These come from the learned potential's harmonic phonons, on a mesh of 10×8×8. A finite mesh misses a little of the longest waves' motion. At 300 K the distinct sites have the following, in Å², with B = 8π²U for the mean.

| Element and Wyckoff letter | x | y | z | Least U | Middle | Greatest | Mean U | B |
| --- | --- | --- | --- | --- | --- | --- | --- | --- |
| O a | 0.7317 | 0.1372 | 0.4680 | 0.0059 | 0.0079 | 0.0087 | 0.0075 | 0.59 |
| O a | 0.0357 | 0.8188 | 0.0868 | 0.0063 | 0.0073 | 0.0095 | 0.0077 | 0.61 |
| O a | 0.8728 | 0.4190 | 0.7620 | 0.0057 | 0.0075 | 0.0089 | 0.0073 | 0.58 |
| O a | 0.3694 | 0.7759 | 0.4280 | 0.0068 | 0.0096 | 0.0129 | 0.0098 | 0.77 |
| O a | 0.3229 | 0.4315 | 0.7639 | 0.0063 | 0.0074 | 0.0093 | 0.0077 | 0.60 |
| O a | 0.8724 | 0.1102 | 0.0788 | 0.0057 | 0.0072 | 0.0083 | 0.0071 | 0.56 |
| O a | 0.5300 | 0.4913 | 0.4136 | 0.0069 | 0.0109 | 0.0172 | 0.0117 | 0.92 |
| O a | 0.3325 | 0.1131 | 0.0876 | 0.0058 | 0.0075 | 0.0087 | 0.0073 | 0.58 |
| O a | 0.0221 | 0.4319 | 0.4698 | 0.0078 | 0.0090 | 0.0096 | 0.0088 | 0.69 |
| O a | 0.7286 | 0.8150 | 0.7900 | 0.0057 | 0.0075 | 0.0087 | 0.0073 | 0.58 |
| O a | 0.2159 | 0.4934 | 0.1435 | 0.0062 | 0.0097 | 0.0134 | 0.0098 | 0.77 |
| O a | 0.1755 | 0.1382 | 0.4783 | 0.0053 | 0.0082 | 0.0092 | 0.0076 | 0.60 |
| O a | 0.6521 | 0.6846 | 0.2175 | 0.0071 | 0.0221 | 0.0311 | 0.0201 | 1.58 |
| O a | 0.0329 | 0.1097 | 0.7838 | 0.0070 | 0.0083 | 0.0083 | 0.0079 | 0.62 |
| O a | 0.1809 | 0.8174 | 0.7912 | 0.0053 | 0.0076 | 0.0087 | 0.0072 | 0.57 |
| Na a | 0.1828 | 0.2801 | 0.2788 | 0.0080 | 0.0093 | 0.0112 | 0.0095 | 0.75 |
| Na a | 0.3411 | 0.3038 | 0.9548 | 0.0088 | 0.0100 | 0.0138 | 0.0109 | 0.86 |
| Na a | 0.8645 | 0.9687 | 0.2676 | 0.0078 | 0.0107 | 0.0118 | 0.0101 | 0.80 |
| Na a | 0.2146 | 0.9635 | 0.6187 | 0.0084 | 0.0099 | 0.0231 | 0.0138 | 1.09 |
| Na a | 0.1818 | 0.6240 | 0.9337 | 0.0076 | 0.0098 | 0.0116 | 0.0097 | 0.76 |
| Na a | 0.7065 | 0.9536 | 0.6041 | 0.0082 | 0.0087 | 0.0227 | 0.0132 | 1.04 |
| Na a | 0.3554 | 0.9874 | 0.2973 | 0.0099 | 0.0109 | 0.0119 | 0.0109 | 0.86 |
| Na a | 0.8636 | 0.6174 | 0.6249 | 0.0079 | 0.0096 | 0.0127 | 0.0101 | 0.79 |
| Na a | 0.6887 | 0.2661 | 0.2689 | 0.0097 | 0.0121 | 0.0148 | 0.0122 | 0.96 |
| Na a | 0.5258 | 0.3100 | 0.5927 | 0.0070 | 0.0095 | 0.0180 | 0.0115 | 0.91 |
| Na a | 0.6986 | 0.6168 | 0.9200 | 0.0103 | 0.0129 | 0.0162 | 0.0131 | 1.04 |
| Na a | 0.3580 | 0.6397 | 0.6372 | 0.0098 | 0.0107 | 0.0125 | 0.0110 | 0.87 |
| Na a | 0.9055 | 0.2969 | 0.9514 | 0.0079 | 0.0097 | 0.0152 | 0.0109 | 0.86 |
| Na a | 0.0031 | 0.6591 | 0.2600 | 0.0094 | 0.0153 | 0.0195 | 0.0147 | 1.16 |
| Na a | 0.5282 | 0.9545 | 0.9471 | 0.0068 | 0.0090 | 0.0206 | 0.0121 | 0.96 |
| V a | 0.4471 | 0.6131 | 0.3013 | 0.0059 | 0.0065 | 0.0074 | 0.0066 | 0.52 |
| Sb a | 0.0303 | 0.9617 | 0.9384 | 0.0039 | 0.0042 | 0.0049 | 0.0043 | 0.34 |
| Ta a | 0.0260 | 0.2944 | 0.6048 | 0.0040 | 0.0046 | 0.0084 | 0.0057 | 0.45 |

| T (K) | Mean U of O | Mean U of Na | Mean U of V | Mean U of Sb | Mean U of Ta |
| --- | --- | --- | --- | --- | --- |
| 0 | 0.0035 | 0.0039 | 0.0016 | 0.0009 | 0.0009 |
| 100 | 0.0045 | 0.0052 | 0.0027 | 0.0017 | 0.0021 |
| 200 | 0.0066 | 0.0082 | 0.0046 | 0.0030 | 0.0038 |
| 300 | 0.0090 | 0.0116 | 0.0066 | 0.0043 | 0.0057 |
| 400 | 0.0115 | 0.0151 | 0.0086 | 0.0057 | 0.0075 |
| 600 | 0.0168 | 0.0223 | 0.0128 | 0.0085 | 0.0112 |
| 900 | 0.0248 | 0.0332 | 0.0191 | 0.0127 | 0.0168 |

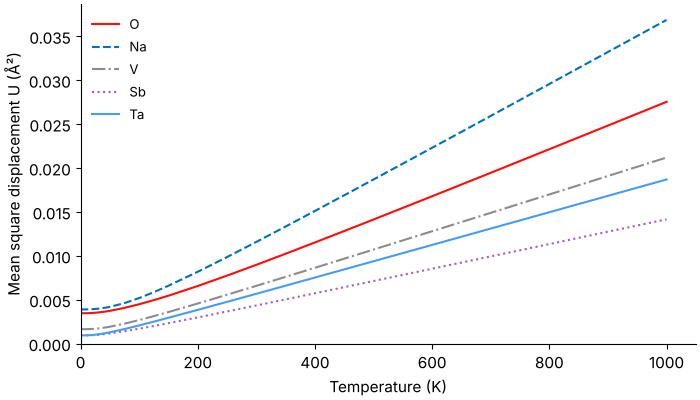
The harmonic mean square displacement along one direction in S8, averaged over directions and over each element's atoms. What remains at 0 K is zero-point motion.

#### The strongest X-ray line, worked through

For 1 0 0, d = 6.0736 Å, so 2θ = 14.57° and sin θ/λ = 0.0823 per Å. Each element's sum is over its atoms in the calculated cell of 33, and holds their phases and thermal factors.

| Element | f (electrons) | Sum, real part | Imaginary part |
| --- | --- | --- | --- |
| O | 7.47 | 1.989 | 1.410 |
| Na | 10.05 | −0.533 | −0.022 |
| V | 21.13 | −0.942 | 0.325 |
| Sb | 48.31 | 0.980 | 0.189 |
| Ta | 69.98 | 0.984 | 0.162 |

Adding f times each sum gives |F| = 112.3 electrons. The line's strength is |F|² times the number of equivalent reflections, 2, times the Lorentz and polarisation factor (1 + cos²2θ)/(sin²θ·cos θ) = 121.4. Neutrons have the same form without the factor 1 + cos²2θ.

#### Lines

From 2θ = 3.1° to 70°, 268 distinct reflections reach 1% of the strongest for X-rays or for neutrons. These are the 150 strongest. Reflections that overlap are listed apart.

| h k l | d (Å) | 2θ (°) | Equivalents | X-ray F (electrons) | X-ray strength (strongest = 100) | Neutron F (fm) | Neutron strength (strongest = 100) |
| --- | --- | --- | --- | --- | --- | --- | --- |
| 0 1 0 | 8.0269 | 11.01 | 2 | 46.8 | 30.7 | 8.2 | 4.3 |
| 0 0 1 | 8.0209 | 11.02 | 2 | 48.2 | 32.5 | 8.4 | 4.6 |
| 0 1 −1 | 6.9707 | 12.69 | 2 | 58.8 | 36.3 | 17.0 | 14.0 |
| 1 0 0 | 6.0736 | 14.57 | 2 | 112.3 | 100.0 | 24.4 | 22.0 |
| 1 0 −1 | 5.6214 | 15.75 | 2 | 74.1 | 37.1 | 14.6 | 6.7 |
| 1 −1 0 | 5.5829 | 15.86 | 2 | 83.6 | 46.6 | 14.6 | 6.6 |
| 0 1 1 | 4.9060 | 18.07 | 2 | 114.0 | 66.3 | 11.7 | 3.3 |
| −1 1 1 | 4.6075 | 19.25 | 2 | 97.4 | 42.5 | 17.8 | 6.7 |
| 1 1 −1 | 4.6015 | 19.27 | 2 | 74.2 | 24.6 | 13.6 | 3.9 |
| 1 −1 1 | 4.5572 | 19.46 | 2 | 70.4 | 21.7 | 9.0 | 1.7 |
| 1 1 0 | 4.3366 | 20.46 | 2 | 67.8 | 18.1 | 8.5 | 1.4 |
| 1 0 1 | 4.3170 | 20.56 | 2 | 71.3 | 19.9 | 12.4 | 2.9 |
| 0 2 −1 | 4.2012 | 21.13 | 2 | 128.0 | 60.6 | 20.7 | 7.7 |
| 0 1 −2 | 4.1986 | 21.14 | 2 | 127.5 | 60.0 | 20.6 | 7.6 |
| 0 2 0 | 4.0135 | 22.13 | 2 | 32.3 | 3.5 | 2.3 | 0.1 |
| 0 0 2 | 4.0104 | 22.15 | 2 | 32.6 | 3.6 | 2.1 | 0.1 |
| 1 0 −2 | 3.8556 | 23.05 | 2 | 60.7 | 11.4 | 3.3 | 0.2 |
| 1 −2 0 | 3.8320 | 23.19 | 2 | 69.2 | 14.6 | 9.7 | 1.4 |
| 1 1 −2 | 3.7173 | 23.92 | 2 | 85.7 | 21.0 | 11.2 | 1.7 |
| 1 −2 1 | 3.6840 | 24.14 | 2 | 61.4 | 10.6 | 7.9 | 0.9 |
| 0 2 −2 | 3.4854 | 25.54 | 2 | 44.2 | 4.9 | 18.4 | 4.2 |
| 1 1 1 | 3.3295 | 26.75 | 2 | 92.0 | 19.1 | 19.7 | 4.4 |
| −1 1 2 | 3.2754 | 27.20 | 2 | 58.9 | 7.5 | 10.6 | 1.2 |
| −1 2 1 | 3.2685 | 27.26 | 2 | 62.8 | 8.5 | 16.1 | 2.8 |
| 1 2 −1 | 3.2643 | 27.30 | 2 | 79.5 | 13.7 | 0.8 | 0.0 |
| 1 −1 2 | 3.2393 | 27.51 | 2 | 64.4 | 8.8 | 7.7 | 0.6 |
| 0 2 1 | 3.1848 | 27.99 | 2 | 19.9 | 0.8 | 15.5 | 2.5 |
| 0 1 2 | 3.1836 | 28.00 | 2 | 29.9 | 1.8 | 15.4 | 2.4 |
| 2 0 −1 | 3.1317 | 28.48 | 2 | 46.4 | 4.2 | 6.4 | 0.4 |
| −2 1 1 | 3.0588 | 29.17 | 2 | 87.5 | 14.4 | 7.2 | 0.5 |
| 2 0 0 | 3.0368 | 29.39 | 2 | 82.3 | 12.5 | 8.7 | 0.7 |
| 1 2 −2 | 3.0358 | 29.40 | 2 | 36.9 | 2.5 | 10.8 | 1.1 |
| 1 2 0 | 3.0113 | 29.64 | 2 | 55.8 | 5.6 | 5.2 | 0.3 |
| 1 −2 2 | 3.0103 | 29.65 | 2 | 63.7 | 7.3 | 16.6 | 2.5 |
| 1 0 2 | 2.9975 | 29.78 | 2 | 67.7 | 8.2 | 14.3 | 1.9 |
| 2 0 −2 | 2.8107 | 31.81 | 2 | 52.4 | 4.3 | 11.4 | 1.1 |
| 2 1 −1 | 2.7941 | 32.01 | 2 | 49.2 | 3.7 | 10.4 | 0.9 |
| 2 −2 0 | 2.7914 | 32.04 | 2 | 50.1 | 3.8 | 7.4 | 0.4 |
| 2 −1 1 | 2.7742 | 32.24 | 2 | 45.3 | 3.1 | 6.9 | 0.4 |
| 1 −3 1 | 2.7708 | 32.28 | 2 | 55.6 | 4.7 | 10.3 | 0.8 |
| 1 0 −3 | 2.7320 | 32.75 | 2 | 87.9 | 11.3 | 6.1 | 0.3 |
| 1 −3 0 | 2.7201 | 32.90 | 2 | 71.1 | 7.3 | 13.9 | 1.5 |
| 0 3 −2 | 2.6827 | 33.37 | 2 | 44.2 | 2.7 | 17.3 | 2.2 |
| 0 2 −3 | 2.6815 | 33.39 | 2 | 43.0 | 2.6 | 14.6 | 1.6 |
| 0 3 0 | 2.6756 | 33.46 | 2 | 168.9 | 39.8 | 10.3 | 0.8 |
| 0 0 3 | 2.6736 | 33.49 | 2 | 167.0 | 38.8 | 9.2 | 0.6 |
| −2 1 2 | 2.6539 | 33.75 | 2 | 64.6 | 5.7 | 11.1 | 0.9 |
| 2 1 −2 | 2.6516 | 33.78 | 2 | 146.4 | 29.3 | 15.3 | 1.7 |
| 2 −2 1 | 2.6268 | 34.10 | 2 | 163.8 | 35.9 | 7.9 | 0.4 |
| 2 1 0 | 2.6257 | 34.12 | 2 | 59.5 | 4.7 | 9.5 | 0.6 |
| −1 2 2 | 2.5803 | 34.74 | 2 | 61.4 | 4.9 | 13.7 | 1.3 |
| 1 2 −3 | 2.5462 | 35.22 | 2 | 46.7 | 2.7 | 12.9 | 1.1 |
| 1 −3 2 | 2.5283 | 35.48 | 2 | 52.1 | 3.3 | 13.0 | 1.1 |
| 1 2 1 | 2.5174 | 35.64 | 2 | 55.5 | 3.8 | 10.7 | 0.8 |
| 1 1 2 | 2.5131 | 35.70 | 2 | 50.7 | 3.1 | 15.9 | 1.7 |
| 0 2 2 | 2.4530 | 36.60 | 2 | 93.0 | 9.9 | 11.3 | 0.8 |
| −1 3 1 | 2.4172 | 37.17 | 2 | 60.8 | 4.1 | 17.9 | 1.9 |
| 1 3 −1 | 2.4146 | 37.21 | 2 | 35.8 | 1.4 | 20.2 | 2.5 |
| 1 −1 3 | 2.4005 | 37.43 | 2 | 49.8 | 2.7 | 8.2 | 0.4 |
| 2 0 −3 | 2.3422 | 38.40 | 2 | 55.4 | 3.2 | 15.6 | 1.4 |
| 2 −3 0 | 2.3259 | 38.68 | 2 | 73.3 | 5.5 | 7.6 | 0.3 |
| 0 3 −3 | 2.3236 | 38.72 | 2 | 278.5 | 78.6 | 125.2 | 88.9 |
| 2 2 −1 | 2.3233 | 38.73 | 2 | 65.0 | 4.3 | 11.2 | 0.7 |
| 2 1 −3 | 2.3097 | 38.96 | 2 | 61.1 | 3.7 | 3.8 | 0.1 |
| 2 −1 2 | 2.3057 | 39.03 | 2 | 83.5 | 6.9 | 3.4 | 0.1 |
| −2 2 2 | 2.3038 | 39.07 | 2 | 279.6 | 77.7 | 131.9 | 97.1 |
| 2 2 −2 | 2.3008 | 39.12 | 2 | 59.0 | 3.4 | 2.3 | 0.0 |
| 2 1 1 | 2.2757 | 39.57 | 2 | 286.3 | 79.2 | 135.4 | 100.0 |
| 1 3 0 | 2.2449 | 40.14 | 2 | 63.2 | 3.7 | 10.6 | 0.6 |
| 1 0 3 | 2.2359 | 40.30 | 2 | 55.7 | 2.9 | 18.7 | 1.8 |
| −2 1 3 | 2.1917 | 41.15 | 2 | 64.7 | 3.7 | 23.1 | 2.7 |
| −2 3 1 | 2.1831 | 41.32 | 2 | 59.4 | 3.1 | 20.2 | 2.1 |
| 1 3 −3 | 2.1773 | 41.44 | 2 | 107.8 | 10.1 | 29.9 | 4.5 |
| 2 2 0 | 2.1683 | 41.62 | 2 | 61.6 | 3.3 | 24.2 | 2.9 |
| 1 −3 3 | 2.1631 | 41.72 | 2 | 84.3 | 6.1 | 31.5 | 4.9 |
| 2 0 2 | 2.1585 | 41.82 | 2 | 55.1 | 2.6 | 23.4 | 2.7 |
| −3 1 1 | 2.1278 | 42.45 | 2 | 69.2 | 4.0 | 13.8 | 0.9 |
| 2 2 −3 | 2.1146 | 42.73 | 2 | 66.5 | 3.6 | 16.8 | 1.3 |
| 0 4 −2 | 2.1006 | 43.02 | 2 | 71.1 | 4.0 | 15.3 | 1.1 |
| 0 2 −4 | 2.0993 | 43.05 | 2 | 72.8 | 4.2 | 17.2 | 1.4 |
| 2 −3 2 | 2.0936 | 43.18 | 2 | 55.3 | 2.4 | 11.6 | 0.6 |
| 1 2 −4 | 2.0803 | 43.47 | 2 | 98.5 | 7.6 | 25.4 | 3.0 |
| 1 0 −4 | 2.0771 | 43.54 | 2 | 30.1 | 0.7 | 25.8 | 3.1 |
| 1 −4 2 | 2.0692 | 43.71 | 2 | 77.6 | 4.7 | 20.9 | 2.0 |
| 1 2 2 | 2.0567 | 43.99 | 2 | 77.9 | 4.6 | 18.6 | 1.6 |
| 3 0 0 | 2.0245 | 44.73 | 2 | 97.8 | 7.0 | 22.8 | 2.3 |
| 0 4 −3 | 1.9521 | 46.48 | 2 | 62.7 | 2.6 | 34.6 | 4.9 |
| 0 3 −4 | 1.9515 | 46.50 | 2 | 62.1 | 2.6 | 34.8 | 5.0 |
| −2 2 3 | 1.9422 | 46.73 | 2 | 69.8 | 3.2 | 19.6 | 1.6 |
| 3 1 −2 | 1.9378 | 46.85 | 2 | 89.6 | 5.3 | 5.9 | 0.1 |
| 3 −2 1 | 1.9231 | 47.22 | 2 | 67.0 | 2.9 | 25.1 | 2.5 |
| 2 2 1 | 1.9202 | 47.30 | 2 | 62.3 | 2.5 | 21.6 | 1.9 |
| 1 4 −2 | 1.9107 | 47.55 | 2 | 88.4 | 5.0 | 25.0 | 2.5 |
| 1 −2 4 | 1.9002 | 47.83 | 2 | 77.5 | 3.8 | 16.3 | 1.0 |
| 1 3 −4 | 1.8990 | 47.86 | 2 | 56.2 | 2.0 | 25.0 | 2.4 |
| 1 −4 3 | 1.8886 | 48.14 | 2 | 75.6 | 3.5 | 28.7 | 3.2 |
| −3 2 2 | 1.8869 | 48.19 | 2 | 133.5 | 11.1 | 48.9 | 9.2 |
| 3 0 −3 | 1.8738 | 48.55 | 2 | 81.0 | 4.0 | 4.8 | 0.1 |
| 3 −3 0 | 1.8610 | 48.90 | 2 | 64.1 | 2.5 | 24.7 | 2.3 |
| 2 −4 2 | 1.8420 | 49.44 | 2 | 81.8 | 3.9 | 19.6 | 1.4 |
| 2 −3 3 | 1.8367 | 49.59 | 2 | 76.5 | 3.4 | 19.8 | 1.4 |
| 3 1 −3 | 1.8242 | 49.96 | 2 | 11.8 | 0.1 | 28.7 | 3.0 |
| 1 −3 4 | 1.8195 | 50.09 | 2 | 66.8 | 2.5 | 22.5 | 1.8 |
| −2 1 4 | 1.8094 | 50.39 | 2 | 107.5 | 6.5 | 33.9 | 4.1 |
| 0 4 1 | 1.8083 | 50.42 | 2 | 47.0 | 1.2 | 33.6 | 4.0 |
| 0 1 4 | 1.8073 | 50.46 | 2 | 47.3 | 1.2 | 34.3 | 4.2 |
| −2 4 1 | 1.8023 | 50.61 | 2 | 121.8 | 8.2 | 41.2 | 6.0 |
| 2 3 0 | 1.7920 | 50.92 | 2 | 105.4 | 6.1 | 31.4 | 3.5 |
| 2 0 3 | 1.7835 | 51.18 | 2 | 118.8 | 7.6 | 38.6 | 5.2 |
| 3 2 −1 | 1.7384 | 52.60 | 2 | 86.2 | 3.8 | 17.0 | 1.0 |
| 1 1 −5 | 1.7295 | 52.90 | 2 | 70.2 | 2.5 | 15.5 | 0.8 |
| −1 3 3 | 1.7242 | 53.07 | 2 | 103.4 | 5.3 | 32.1 | 3.4 |
| 3 1 1 | 1.6899 | 54.24 | 2 | 102.8 | 5.0 | 38.3 | 4.7 |
| 0 5 −1 | 1.6876 | 54.32 | 2 | 66.6 | 2.1 | 31.8 | 3.2 |
| 0 1 −5 | 1.6862 | 54.36 | 2 | 67.6 | 2.2 | 31.8 | 3.2 |
| −2 3 3 | 1.6830 | 54.48 | 2 | 79.5 | 3.0 | 25.4 | 2.0 |
| 2 2 2 | 1.6647 | 55.13 | 2 | 86.1 | 3.4 | 24.9 | 1.9 |
| 2 1 −5 | 1.6414 | 55.98 | 2 | 203.2 | 18.2 | 111.0 | 37.2 |
| 0 3 3 | 1.6353 | 56.20 | 2 | 229.0 | 22.9 | 120.8 | 43.8 |
| 2 4 −2 | 1.6321 | 56.32 | 2 | 207.4 | 18.7 | 111.8 | 37.4 |
| 2 −5 1 | 1.6305 | 56.38 | 2 | 221.3 | 21.2 | 117.1 | 40.9 |
| 2 −2 4 | 1.6196 | 56.80 | 2 | 225.6 | 21.7 | 121.2 | 43.4 |
| 1 4 1 | 1.6093 | 57.19 | 2 | 75.6 | 2.4 | 8.6 | 0.2 |
| −3 1 4 | 1.6087 | 57.22 | 2 | 86.1 | 3.1 | 23.1 | 1.6 |
| −4 1 1 | 1.6032 | 57.43 | 2 | 204.9 | 17.5 | 118.9 | 41.1 |
| 4 −2 0 | 1.5590 | 59.22 | 2 | 71.7 | 2.0 | 30.0 | 2.5 |
| −3 3 3 | 1.5358 | 60.21 | 2 | 87.1 | 2.8 | 29.7 | 2.4 |
| 3 3 −3 | 1.5338 | 60.29 | 2 | 92.3 | 3.2 | 16.4 | 0.7 |
| 0 5 −4 | 1.5303 | 60.45 | 2 | 80.8 | 2.4 | 20.8 | 1.2 |
| 1 4 −5 | 1.5050 | 61.57 | 2 | 82.3 | 2.4 | 25.6 | 1.7 |
| 3 1 −5 | 1.4709 | 63.16 | 2 | 120.8 | 4.9 | 42.5 | 4.5 |
| 3 −5 1 | 1.4587 | 63.75 | 2 | 93.6 | 2.9 | 36.8 | 3.4 |
| 2 1 −6 | 1.4008 | 66.72 | 2 | 68.3 | 1.4 | 33.9 | 2.7 |
| 0 6 −3 | 1.4004 | 66.74 | 2 | 121.1 | 4.4 | 6.4 | 0.1 |
| 2 4 −5 | 1.4003 | 66.75 | 2 | 112.1 | 3.8 | 4.6 | 0.0 |
| 0 3 −6 | 1.3995 | 66.79 | 2 | 118.0 | 4.2 | 5.9 | 0.1 |
| −2 2 5 | 1.3979 | 66.87 | 2 | 115.8 | 4.0 | 2.2 | 0.0 |
| −2 5 2 | 1.3949 | 67.04 | 2 | 127.0 | 4.8 | 4.8 | 0.1 |
| 2 5 −2 | 1.3932 | 67.13 | 2 | 67.7 | 1.4 | 37.2 | 3.2 |
| 2 −5 4 | 1.3893 | 67.34 | 2 | 125.1 | 4.6 | 12.3 | 0.3 |
| 2 4 1 | 1.3859 | 67.53 | 2 | 123.4 | 4.4 | 4.7 | 0.1 |
| 1 0 −6 | 1.3859 | 67.53 | 2 | 102.5 | 3.1 | 36.9 | 3.1 |
| −4 1 4 | 1.3846 | 67.60 | 2 | 104.4 | 3.2 | 9.7 | 0.2 |
| 2 1 4 | 1.3818 | 67.76 | 2 | 131.9 | 5.0 | 3.7 | 0.0 |
| −4 4 1 | 1.3778 | 67.99 | 2 | 107.8 | 3.3 | 8.6 | 0.2 |
| 4 2 −1 | 1.3727 | 68.27 | 2 | 108.9 | 3.4 | 7.9 | 0.1 |
| 3 4 −2 | 1.3722 | 68.30 | 2 | 97.3 | 2.7 | 32.6 | 2.4 |
| 3 4 −3 | 1.3686 | 68.50 | 2 | 47.7 | 0.6 | 37.9 | 3.2 |
| 4 −1 2 | 1.3655 | 68.68 | 2 | 113.2 | 3.6 | 8.8 | 0.2 |
| 3 −3 4 | 1.3562 | 69.22 | 2 | 69.0 | 1.3 | 36.4 | 2.9 |

### Limits

As a test, six supercells were drawn from the harmonic phonons' own distribution of displacements, with zero-point motion. This is the rms force that the harmonic constants miss in them, as a share of the whole, at the first of 100, 300 and 600 K where it passes 40%. A large share need not shift an element's mean frequency much.

| T (K) | All atoms of S8 | O | Na | V | Sb | Ta |
| --- | --- | --- | --- | --- | --- | --- |
| 600 | 35% | 36% | 42% | 23% | 31% | 24% |

Texture, absorption, anomalous scattering and diffuse scattering are left out. For Na in S8 42% of the rms force isn't harmonic at 600 K, so that element's motion is rough from there. No separate long-range electric term is added to the phonons, so the splitting of longitudinal from transverse optical modes is missing at Γ and rough near it.

## Local structure and the atoms' vibrations of polymorph S8

The phonons here are calculated in the learned interatomic potential that was used for the structure search.

Total scattering and X-ray absorption fine structure see distances between atoms, blurred by vibration. Neighbours tend to move together, so the blur is less than their separate motions would give. For two atoms joined by the unit vector d, the mean square relative displacement is σ² = d·U₁·d + d·U₂·d − 2⟨(d·u₁)(d·u₂)⟩, where U is an atom's own mean square displacement and the last term is summed over all the phonons with their phases.

### Polymorph S8

The phonons are the learned potential's, from a supercell of 396 atoms and a mesh of 10×8×8 wave vectors. Distances are those of its static structure, with no thermal expansion.

#### Near contacts

Each row is a set of contacts that symmetry makes equal, in the first shell of its two elements. Two elements are listed if their shortest distance is within 1.25 times the larger of their nearest-neighbour distances. A shell ends at the widest gap in their distances that begins within 1.35 times the shortest. σ² is in Å². The last column is the share of the two atoms' separate motion at 300 K that their moving together removes.

| Pair | Length (Å) | In the primitive cell | σ² at 20 K | σ² at 100 K | σ² at 200 K | σ² at 300 K | σ² at 450 K | σ² at 600 K | Correlation |
| --- | --- | --- | --- | --- | --- | --- | --- | --- | --- |
| Na–O | 2.193 | 1 | 0.0046 | 0.0047 | 0.0055 | 0.0068 | 0.0091 | 0.0117 | 59% |
| Na–O | 2.206 | 1 | 0.0046 | 0.0047 | 0.0055 | 0.0068 | 0.0091 | 0.0117 | 58% |
| Na–O | 2.216 | 1 | 0.0049 | 0.0051 | 0.0061 | 0.0076 | 0.0103 | 0.0132 | 55% |
| Na–O | 2.217 | 1 | 0.0049 | 0.0051 | 0.0061 | 0.0076 | 0.0104 | 0.0133 | 56% |
| Na–O | 2.234 | 1 | 0.0047 | 0.0049 | 0.0058 | 0.0072 | 0.0097 | 0.0124 | 50% |
| Na–O | 2.235 | 1 | 0.0049 | 0.0051 | 0.0061 | 0.0077 | 0.0104 | 0.0133 | 55% |
| Na–O | 2.240 | 1 | 0.0051 | 0.0053 | 0.0064 | 0.0081 | 0.0111 | 0.0142 | 55% |
| Na–O | 2.242 | 1 | 0.0050 | 0.0052 | 0.0062 | 0.0078 | 0.0107 | 0.0137 | 51% |
| Na–O | 2.242 | 1 | 0.0052 | 0.0054 | 0.0066 | 0.0083 | 0.0114 | 0.0147 | 53% |
| Na–O | 2.245 | 1 | 0.0051 | 0.0054 | 0.0065 | 0.0082 | 0.0112 | 0.0144 | 52% |
| Na–O | 2.247 | 1 | 0.0052 | 0.0055 | 0.0068 | 0.0086 | 0.0119 | 0.0153 | 50% |
| Na–O | 2.256 | 1 | 0.0050 | 0.0051 | 0.0062 | 0.0077 | 0.0105 | 0.0134 | 49% |
| Na–O | 2.262 | 1 | 0.0051 | 0.0053 | 0.0064 | 0.0081 | 0.0111 | 0.0143 | 47% |
| Na–O | 2.262 | 1 | 0.0054 | 0.0059 | 0.0077 | 0.0101 | 0.0141 | 0.0183 | 57% |
| Na–O | 2.269 | 1 | 0.0053 | 0.0055 | 0.0067 | 0.0086 | 0.0118 | 0.0151 | 51% |
| Na–O | 2.274 | 1 | 0.0053 | 0.0056 | 0.0069 | 0.0088 | 0.0121 | 0.0155 | 49% |
| Na–O | 2.277 | 1 | 0.0052 | 0.0054 | 0.0067 | 0.0085 | 0.0116 | 0.0149 | 47% |
| Na–O | 2.284 | 1 | 0.0053 | 0.0055 | 0.0067 | 0.0086 | 0.0117 | 0.0151 | 45% |
| Na–O | 2.291 | 1 | 0.0064 | 0.0077 | 0.0113 | 0.0155 | 0.0222 | 0.0290 | 40% |
| Na–O | 2.292 | 1 | 0.0054 | 0.0057 | 0.0070 | 0.0090 | 0.0124 | 0.0160 | 44% |
| Na–O | 2.293 | 1 | 0.0053 | 0.0056 | 0.0068 | 0.0087 | 0.0119 | 0.0153 | 44% |
| Na–O | 2.293 | 1 | 0.0053 | 0.0056 | 0.0069 | 0.0088 | 0.0121 | 0.0156 | 44% |
| Na–O | 2.298 | 1 | 0.0057 | 0.0060 | 0.0076 | 0.0098 | 0.0136 | 0.0175 | 48% |
| Na–O | 2.300 | 1 | 0.0057 | 0.0061 | 0.0078 | 0.0101 | 0.0140 | 0.0182 | 45% |
| Na–O | 2.302 | 1 | 0.0054 | 0.0057 | 0.0071 | 0.0091 | 0.0125 | 0.0161 | 42% |
| Na–O | 2.302 | 1 | 0.0059 | 0.0062 | 0.0080 | 0.0104 | 0.0145 | 0.0188 | 53% |
| Na–O | 2.303 | 1 | 0.0055 | 0.0058 | 0.0073 | 0.0094 | 0.0130 | 0.0167 | 44% |
| Na–O | 2.306 | 1 | 0.0055 | 0.0058 | 0.0072 | 0.0092 | 0.0127 | 0.0164 | 43% |
| Na–O | 2.307 | 1 | 0.0056 | 0.0060 | 0.0076 | 0.0098 | 0.0136 | 0.0176 | 47% |
| Na–O | 2.309 | 1 | 0.0056 | 0.0059 | 0.0073 | 0.0095 | 0.0131 | 0.0169 | 41% |
| Na–O | 2.314 | 1 | 0.0055 | 0.0058 | 0.0073 | 0.0094 | 0.0130 | 0.0168 | 40% |
| Na–O | 2.315 | 1 | 0.0059 | 0.0063 | 0.0080 | 0.0105 | 0.0146 | 0.0190 | 45% |
| Na–O | 2.320 | 1 | 0.0060 | 0.0064 | 0.0083 | 0.0109 | 0.0152 | 0.0197 | 43% |
| Na–O | 2.326 | 1 | 0.0056 | 0.0059 | 0.0074 | 0.0095 | 0.0132 | 0.0170 | 38% |
| Na–O | 2.332 | 1 | 0.0058 | 0.0061 | 0.0077 | 0.0100 | 0.0139 | 0.0180 | 37% |
| Na–O | 2.335 | 1 | 0.0057 | 0.0061 | 0.0077 | 0.0100 | 0.0139 | 0.0181 | 39% |
| Na–O | 2.337 | 1 | 0.0064 | 0.0070 | 0.0093 | 0.0124 | 0.0175 | 0.0228 | 46% |
| Na–O | 2.342 | 1 | 0.0059 | 0.0063 | 0.0081 | 0.0106 | 0.0147 | 0.0191 | 36% |
| Na–O | 2.343 | 1 | 0.0058 | 0.0061 | 0.0078 | 0.0102 | 0.0141 | 0.0183 | 37% |
| Na–O | 2.343 | 1 | 0.0060 | 0.0070 | 0.0101 | 0.0138 | 0.0197 | 0.0257 | 36% |
| Na–O | 2.345 | 1 | 0.0059 | 0.0063 | 0.0081 | 0.0106 | 0.0148 | 0.0191 | 40% |
| Na–O | 2.346 | 1 | 0.0059 | 0.0063 | 0.0082 | 0.0107 | 0.0149 | 0.0193 | 41% |
| Na–O | 2.348 | 1 | 0.0057 | 0.0064 | 0.0086 | 0.0114 | 0.0160 | 0.0208 | 28% |
| Na–O | 2.354 | 1 | 0.0064 | 0.0068 | 0.0090 | 0.0119 | 0.0167 | 0.0217 | 39% |
| Na–O | 2.358 | 1 | 0.0063 | 0.0069 | 0.0091 | 0.0121 | 0.0170 | 0.0221 | 44% |
| Na–O | 2.365 | 1 | 0.0060 | 0.0067 | 0.0093 | 0.0124 | 0.0175 | 0.0228 | 27% |
| Na–O | 2.369 | 1 | 0.0062 | 0.0067 | 0.0089 | 0.0118 | 0.0165 | 0.0215 | 37% |
| Na–O | 2.369 | 1 | 0.0062 | 0.0067 | 0.0089 | 0.0117 | 0.0164 | 0.0214 | 37% |
| Na–O | 2.371 | 1 | 0.0065 | 0.0071 | 0.0094 | 0.0125 | 0.0176 | 0.0230 | 38% |
| Na–O | 2.375 | 1 | 0.0065 | 0.0071 | 0.0096 | 0.0128 | 0.0180 | 0.0235 | 37% |
| Na–O | 2.387 | 1 | 0.0069 | 0.0076 | 0.0104 | 0.0141 | 0.0200 | 0.0261 | 35% |
| Na–O | 2.389 | 1 | 0.0065 | 0.0071 | 0.0094 | 0.0125 | 0.0177 | 0.0230 | 35% |
| Na–O | 2.400 | 1 | 0.0061 | 0.0069 | 0.0096 | 0.0128 | 0.0181 | 0.0237 | 23% |
| Na–O | 2.413 | 1 | 0.0070 | 0.0078 | 0.0108 | 0.0146 | 0.0208 | 0.0272 | 32% |
| Na–O | 2.421 | 1 | 0.0068 | 0.0075 | 0.0102 | 0.0137 | 0.0194 | 0.0253 | 32% |
| Na–O | 2.429 | 1 | 0.0068 | 0.0075 | 0.0102 | 0.0137 | 0.0195 | 0.0254 | 29% |
| Na–O | 2.440 | 1 | 0.0069 | 0.0076 | 0.0103 | 0.0139 | 0.0197 | 0.0257 | 32% |
| Na–O | 2.443 | 1 | 0.0071 | 0.0079 | 0.0109 | 0.0148 | 0.0210 | 0.0275 | 29% |
| Na–O | 2.454 | 1 | 0.0072 | 0.0080 | 0.0111 | 0.0151 | 0.0215 | 0.0281 | 30% |
| Na–O | 2.460 | 1 | 0.0073 | 0.0088 | 0.0132 | 0.0183 | 0.0263 | 0.0346 | 15% |
| Na–O | 2.463 | 1 | 0.0066 | 0.0077 | 0.0111 | 0.0151 | 0.0216 | 0.0282 | 17% |
| Na–O | 2.465 | 1 | 0.0072 | 0.0086 | 0.0128 | 0.0176 | 0.0253 | 0.0332 | 14% |
| Na–O | 2.469 | 1 | 0.0063 | 0.0073 | 0.0103 | 0.0140 | 0.0199 | 0.0259 | 17% |
| Na–O | 2.472 | 1 | 0.0074 | 0.0083 | 0.0117 | 0.0159 | 0.0227 | 0.0297 | 26% |
| Na–O | 2.480 | 1 | 0.0082 | 0.0103 | 0.0160 | 0.0224 | 0.0325 | 0.0428 | 22% |
| Na–O | 2.482 | 1 | 0.0063 | 0.0078 | 0.0115 | 0.0158 | 0.0227 | 0.0297 | 14% |
| Na–O | 2.500 | 1 | 0.0086 | 0.0103 | 0.0156 | 0.0217 | 0.0314 | 0.0414 | 19% |
| Na–O | 2.520 | 1 | 0.0070 | 0.0084 | 0.0122 | 0.0168 | 0.0241 | 0.0316 | 10% |
| Na–O | 2.560 | 1 | 0.0086 | 0.0101 | 0.0150 | 0.0209 | 0.0302 | 0.0397 | 19% |
| Na–O | 2.570 | 1 | 0.0085 | 0.0117 | 0.0191 | 0.0271 | 0.0397 | 0.0524 | 5% |
| Na–O | 2.588 | 1 | 0.0105 | 0.0153 | 0.0256 | 0.0368 | 0.0541 | 0.0716 | 1% |
| V–O | 1.706 | 1 | 0.0017 | 0.0017 | 0.0017 | 0.0018 | 0.0020 | 0.0023 | 88% |
| V–O | 1.715 | 1 | 0.0017 | 0.0017 | 0.0017 | 0.0018 | 0.0020 | 0.0023 | 86% |
| V–O | 1.719 | 1 | 0.0017 | 0.0017 | 0.0017 | 0.0018 | 0.0020 | 0.0023 | 87% |
| V–O | 1.732 | 1 | 0.0018 | 0.0018 | 0.0018 | 0.0019 | 0.0021 | 0.0025 | 87% |
| Sb–O | 2.005 | 1 | 0.0022 | 0.0023 | 0.0024 | 0.0027 | 0.0034 | 0.0042 | 75% |
| Sb–O | 2.014 | 1 | 0.0023 | 0.0023 | 0.0025 | 0.0028 | 0.0036 | 0.0044 | 69% |
| Sb–O | 2.025 | 1 | 0.0024 | 0.0024 | 0.0026 | 0.0030 | 0.0038 | 0.0047 | 70% |
| Sb–O | 2.035 | 1 | 0.0025 | 0.0025 | 0.0028 | 0.0032 | 0.0041 | 0.0051 | 67% |
| Sb–O | 2.040 | 1 | 0.0025 | 0.0025 | 0.0028 | 0.0032 | 0.0041 | 0.0052 | 68% |
| Sb–O | 2.069 | 1 | 0.0030 | 0.0032 | 0.0038 | 0.0047 | 0.0063 | 0.0081 | 64% |
| Ta–O | 1.871 | 1 | 0.0017 | 0.0017 | 0.0018 | 0.0020 | 0.0023 | 0.0028 | 89% |
| Ta–O | 1.982 | 1 | 0.0021 | 0.0022 | 0.0023 | 0.0026 | 0.0033 | 0.0041 | 72% |
| Ta–O | 2.000 | 1 | 0.0023 | 0.0023 | 0.0025 | 0.0029 | 0.0037 | 0.0046 | 70% |
| Ta–O | 2.001 | 1 | 0.0023 | 0.0023 | 0.0025 | 0.0029 | 0.0038 | 0.0047 | 72% |
| Ta–O | 2.016 | 1 | 0.0024 | 0.0025 | 0.0027 | 0.0032 | 0.0041 | 0.0052 | 71% |
| Na–Na | 2.731 | 1 | 0.0065 | 0.0073 | 0.0103 | 0.0141 | 0.0202 | 0.0265 | 46% |

Where a shell is narrow, a measurement sees its thermal σ² and the static variance of its lengths added together. By kind, and split at any gap of over 0.2 Å, these are:

| Pair | Contacts in the primitive cell | Mean length (Å) | Static variance (Å²) | Thermal σ² at 20 K (Å²) | At 300 K | Range of lengths (Å) | Range of σ² at 300 K |
| --- | --- | --- | --- | --- | --- | --- | --- |
| Na–O | 71 | 2.348 | 0.0084 | 0.0061 | 0.0121 | 2.193 to 2.588 | 0.0068 to 0.0368 |
| V–O | 4 | 1.718 | 0.0001 | 0.0017 | 0.0018 | 1.706 to 1.732 | 0.0018 to 0.0019 |
| Sb–O | 6 | 2.031 | 0.0004 | 0.0025 | 0.0033 | 2.005 to 2.069 | 0.0027 to 0.0047 |
| Ta–O | 5 | 1.974 | 0.0028 | 0.0022 | 0.0027 | 1.871 to 2.016 | 0.0020 to 0.0032 |
| Na–Na | 1 | 2.731 | 0.0000 | 0.0065 | 0.0141 | 2.731 to 2.731 | 0.0141 to 0.0141 |

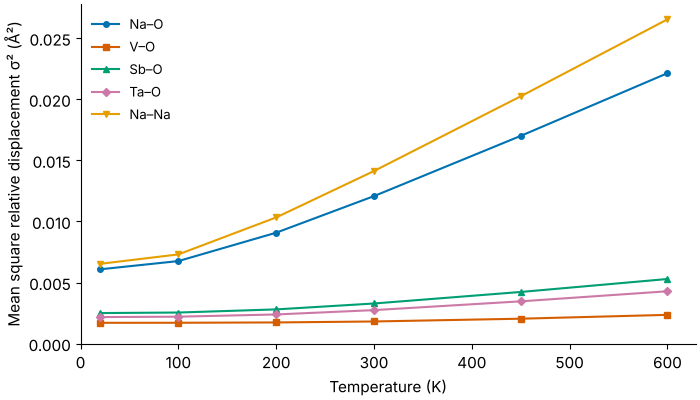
The mean σ² of each kind of near contact in S8. A stiff bond has a small value that rises slowly.

#### Pair distribution

Every pair within 13.5 Å adds a Gaussian of variance σ² at its distance. With ρᵢⱼ(r) the pairs of two elements per Å and per atom, each counted from both of its atoms, ρ the atoms per Å³ and w an element's weight, G(r) = Σ wᵢ·wⱼ·ρᵢⱼ(r)/(⟨w⟩²·r) − 4πr·ρ. Here ρ = 1/13.244. For X-rays w is taken as the atomic number, and for neutrons it is the natural element's scattering length in pymatgen's table. That length is negative for V, whose pairs with the other elements give negative peaks. At 300 K, in 1/Å²:

| r (Å) | X-rays | neutrons |
| --- | --- | --- |
| 1.20 | −1.14 | −1.14 |
| 1.30 | −1.23 | −1.23 |
| 1.40 | −1.33 | −1.33 |
| 1.50 | −1.42 | −1.42 |
| 1.60 | −1.48 | −1.52 |
| 1.70 | −0.32 | −1.74 |
| 1.80 | −1.19 | −1.57 |
| 1.90 | −0.14 | −0.88 |
| 2.00 | 3.76 | 1.46 |
| 2.10 | 0.43 | 0.16 |
| 2.20 | −0.05 | 1.65 |
| 2.30 | 0.71 | 3.25 |
| 2.40 | 0.01 | 1.93 |
| 2.50 | −1.03 | −0.10 |
| 2.60 | −1.69 | −1.33 |
| 2.70 | −1.88 | −1.05 |
| 2.80 | −1.37 | 1.12 |
| 2.90 | −0.96 | 1.17 |
| 3.00 | −0.34 | −0.40 |
| 3.10 | 2.83 | 0.08 |
| 3.20 | 6.21 | 0.91 |
| 3.30 | 3.63 | 0.36 |
| 3.40 | 0.10 | 0.04 |
| 3.50 | −1.11 | 0.40 |
| 3.60 | −1.40 | 0.51 |
| 3.70 | −1.62 | 0.11 |
| 3.80 | −1.88 | −0.53 |
| 3.90 | −2.04 | −0.99 |
| 4.00 | −2.02 | −1.04 |
| 4.10 | −1.77 | −1.10 |
| 4.20 | −1.27 | −1.22 |
| 4.30 | −0.91 | −1.34 |
| 4.40 | −0.99 | −1.50 |
| 4.50 | −1.23 | −1.51 |
| 4.60 | −1.13 | −1.27 |
| 4.70 | −1.06 | −0.57 |
| 4.80 | −0.93 | 0.54 |
| 4.90 | −0.74 | 0.69 |
| 5.00 | −0.10 | 0.37 |
| 5.10 | 1.79 | 1.33 |
| 5.20 | 2.59 | 2.34 |
| 5.30 | 1.48 | 2.18 |
| 5.40 | 1.21 | 2.08 |
| 5.50 | 2.51 | 2.51 |
| 5.60 | 5.24 | 2.86 |
| 5.70 | 5.29 | 2.13 |
| 5.80 | 1.53 | 0.11 |
| 5.90 | −1.45 | −2.05 |
| 6.00 | −3.42 | −3.41 |
| 6.10 | −4.28 | −3.92 |
| 6.20 | −4.01 | −3.68 |
| 6.30 | −2.15 | −2.58 |
| 6.40 | 0.17 | −1.53 |
| 6.50 | −0.47 | −1.38 |
| 6.60 | −0.42 | −0.74 |
| 6.70 | 0.66 | 0.82 |
| 6.80 | 1.05 | 2.01 |
| 6.90 | 0.40 | 2.20 |
| 7.00 | 0.02 | 1.84 |
| 7.10 | 1.08 | 1.44 |
| 7.20 | 2.94 | 1.41 |
| 7.30 | 2.83 | 1.51 |
| 7.40 | 1.33 | 1.38 |
| 7.50 | −0.16 | 0.88 |
| 7.60 | −1.43 | 0.16 |
| 7.70 | −2.17 | −0.55 |
| 7.80 | −1.87 | −1.25 |
| 7.90 | −1.03 | −1.59 |
| 8.00 | −1.36 | −1.48 |

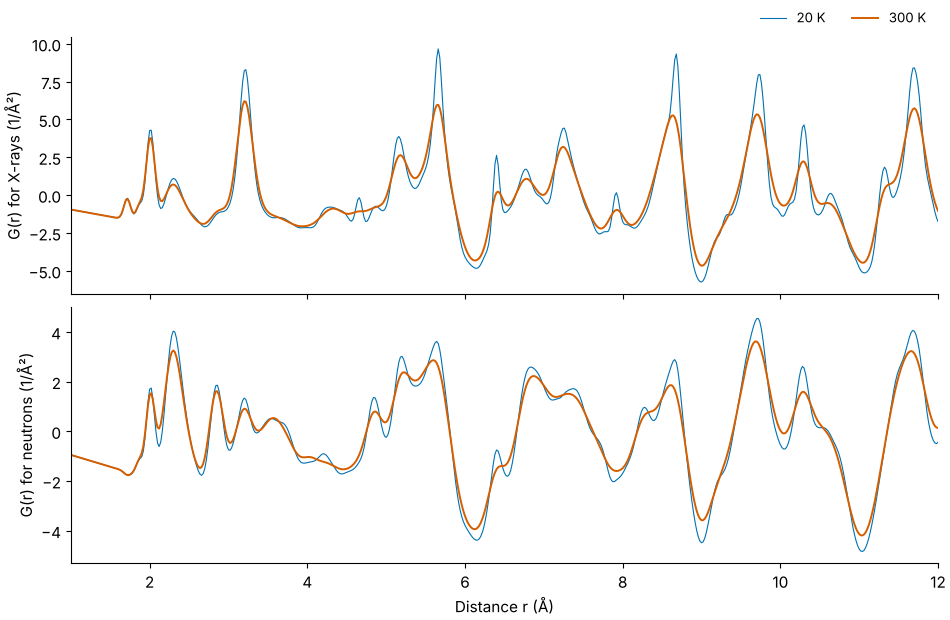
The reduced pair distribution function of S8 at 20 and 300 K, weighted for X-rays and for neutrons. The peaks' widths come from harmonic vibration alone, with no instrument's blur.

#### Kinetic energies and isotopes

An atom's kinetic energy K is half of its share of every mode's energy, and its mean force constant is its mass times its mean square angular frequency. K exceeds the classical 3kT/2 by an amount that, when hot, goes as the force constant over the mass, so among one element's sites the stiffest draws the heavy isotopes most. Modes too soft to count elsewhere are given their classical energy here. For a nominal isotope one unit heavier than the element's mean mass m, whether or not it has one, ln β = (K/kT − 3/2)/(m + 1), to first order in the mass. For the first site below at 300 K that is (51.190/25.852 − 1.5)/(16.00 + 1) = 28.24×10⁻³. Between two phases at equilibrium the difference of their 1000 ln β is the vibrational part of the fractionation, per thousand. In the heaviest elements the nucleus's size matters more.

| Element | Atoms | Nearest neighbour (Å) | K at 20 K (meV) | K at 300 K | K at 600 K | Force constant (N/m) | 1000 ln β at 300 K | At 600 K |
| --- | --- | --- | --- | --- | --- | --- | --- | --- |
| O | 1 | 2.001 | 37.610 | 51.190 | 84.166 | 172 | 28.24 | 7.52 |
| O | 1 | 2.005 | 37.792 | 51.370 | 84.265 | 174 | 28.65 | 7.63 |
| O | 1 | 2.000 | 38.613 | 51.745 | 84.468 | 180 | 29.51 | 7.86 |
| O | 1 | 1.732 | 39.280 | 53.822 | 85.942 | 222 | 34.23 | 9.54 |
| O | 1 | 2.016 | 36.794 | 50.637 | 83.849 | 163 | 26.99 | 7.16 |
| O | 1 | 2.035 | 38.295 | 51.377 | 84.228 | 173 | 28.67 | 7.59 |
| O | 1 | 1.706 | 38.487 | 53.986 | 86.147 | 229 | 34.61 | 9.78 |
| O | 1 | 2.040 | 36.644 | 50.449 | 83.722 | 160 | 26.56 | 7.02 |
| O | 1 | 1.871 | 40.986 | 53.939 | 85.833 | 217 | 34.50 | 9.42 |
| O | 1 | 2.025 | 37.639 | 51.073 | 84.071 | 169 | 27.98 | 7.41 |
| O | 1 | 1.715 | 40.762 | 54.946 | 86.649 | 242 | 36.79 | 10.35 |
| O | 1 | 1.982 | 38.561 | 51.903 | 84.584 | 183 | 29.87 | 8.00 |
| O | 1 | 1.719 | 35.011 | 52.753 | 85.482 | 212 | 31.80 | 9.02 |
| O | 1 | 2.069 | 36.825 | 50.577 | 83.789 | 161 | 26.85 | 7.09 |
| O | 1 | 2.014 | 38.726 | 51.783 | 84.473 | 179 | 29.59 | 7.87 |
| Na | 1 | 2.277 | 21.828 | 43.071 | 79.751 | 81 | 6.92 | 1.77 |
| Na | 1 | 2.240 | 21.422 | 43.077 | 79.760 | 81 | 6.93 | 1.78 |
| Na | 1 | 2.307 | 21.150 | 42.847 | 79.635 | 76 | 6.56 | 1.68 |
| Na | 1 | 2.217 | 20.296 | 42.852 | 79.649 | 77 | 6.57 | 1.69 |
| Na | 1 | 2.293 | 21.586 | 43.006 | 79.718 | 79 | 6.82 | 1.74 |
| Na | 1 | 2.242 | 20.666 | 42.945 | 79.695 | 79 | 6.72 | 1.72 |
| Na | 1 | 2.354 | 19.274 | 42.138 | 79.266 | 63 | 5.42 | 1.38 |
| Na | 1 | 2.302 | 21.564 | 43.023 | 79.727 | 80 | 6.85 | 1.75 |
| Na | 1 | 2.315 | 18.492 | 41.922 | 79.157 | 59 | 5.07 | 1.29 |
| Na | 1 | 2.262 | 20.899 | 42.929 | 79.683 | 78 | 6.69 | 1.72 |
| Na | 1 | 2.298 | 17.878 | 41.765 | 79.077 | 56 | 4.82 | 1.23 |
| Na | 1 | 2.348 | 19.281 | 42.128 | 79.262 | 63 | 5.40 | 1.38 |
| Na | 1 | 2.193 | 22.391 | 43.593 | 80.038 | 91 | 7.76 | 2.00 |
| Na | 1 | 2.262 | 18.770 | 42.249 | 79.333 | 65 | 5.60 | 1.43 |
| Na | 1 | 2.234 | 21.409 | 43.238 | 79.849 | 84 | 7.19 | 1.85 |
| V | 1 | 1.706 | 39.123 | 55.655 | 87.218 | 825 | 12.57 | 3.60 |
| Sb | 1 | 2.005 | 21.371 | 43.955 | 80.267 | 532 | 1.63 | 0.43 |
| Ta | 1 | 1.871 | 15.773 | 42.303 | 79.421 | 546 | 0.75 | 0.20 |

### Limits

As a test, six supercells were drawn from the harmonic phonons' own distribution of displacements, with zero-point motion. This is the rms force that the harmonic constants miss in them, as a share of the whole, at the first of 100, 300 and 600 K where it passes 40%. A large share need not shift an element's mean frequency much.

| T (K) | All atoms of S8 | O | Na | V | Sb | Ta |
| --- | --- | --- | --- | --- | --- | --- |
| 600 | 35% | 36% | 42% | 23% | 31% | 24% |

The motion is harmonic, so the peaks are symmetric. These values have no error bar of their own. For Na in S8 42% of the rms force isn't harmonic at 600 K, so that element's motion is rough from there. No separate long-range electric term is added to the phonons, so the splitting of longitudinal from transverse optical modes is missing at Γ and rough near it. The list of Na–Na contacts stops at a gap after 2.731 Å. The next, at 2.933 Å, is still a close one, so the count doesn't give the coordination number.
